# Simulated properties of BaEuZnBr6, polymorph S272

The nominal charges in BaEuZnBr6 are Ba +2, Eu +2, Zn +2 and Br -1. A structure search gave the polymorphs and their orderings their names. “The learned potential” is the interatomic potential of that search. Our DFT code, like VASP, is a plane-wave DFT code. r²SCAN+EpsX is a hybrid whose share of exact exchange is set by the crystal's calculated ε∞. These logs supplement a report on the compound, whose other calculations supply the inputs that aren't derived here.

S272, an ordered state, as relaxed in r²SCAN+rVV10 with no U, in fractional coordinates:
P1; a 7.444, b 7.544, c 21.243, α 80.6, β 84.5, γ 89.7
Ba 0.211 0.545 0.162
Ba 0.841 0.047 0.662
Ba 0.790 0.463 0.847
Ba 0.341 0.548 0.662
Eu 0.160 0.961 0.341
Eu 0.661 0.461 0.340
Eu 0.712 0.042 0.168
Eu 0.295 0.965 0.841
Zn 0.143 0.205 0.036
Zn 0.218 0.309 0.465
Zn 0.783 0.703 0.531
Zn 0.656 0.803 0.974
Br 0.941 0.225 0.255
Br 0.453 0.273 0.251
Br 0.924 0.733 0.254
Br 0.433 0.780 0.255
Br 0.042 0.906 0.083
Br 0.335 0.607 0.425
Br 0.579 0.761 0.088
Br 0.820 0.750 0.416
Br 0.419 0.261 0.079
Br 0.941 0.228 0.427
Br 0.905 0.385 0.080
Br 0.440 0.115 0.420
Br 0.571 0.759 0.756
Br 0.079 0.759 0.756
Br 0.551 0.251 0.754
Br 0.059 0.250 0.756
Br 0.679 0.401 0.570
Br 0.120 0.246 0.922
Br 0.194 0.256 0.580
Br 0.582 0.102 0.926
Br 0.060 0.783 0.569
Br 0.440 0.625 0.931
Br 0.558 0.894 0.574
Br 0.955 0.743 0.930
Ba has 8 Br at 3.22–3.40 Å; Eu has 8 Br at 3.05–3.43 Å; Zn has 4 Br at 2.40–2.44 Å.
By those neighbours, the Ba polyhedra share edges with one another and form isolated groups and sheets; the Eu polyhedra share edges with one another and form isolated groups and sheets; no two Zn share an anion. All the bonds between cations and anions together form a three-dimensional network.

A calculation below may use another cell or other axes, or relax the structure again.

## Magnetism of BaEuZnBr6, polymorph S272

These runs look for the magnetic ground state. They fix a Hubbard U, try several fillings of the open shells, and go on to compare spin orders where there are any to compare.

Starting structure, polymorph S272, as r²SCAN+rVV10 relaxed it
atoms  volume (Å³ an atom)
36     32.538

Mean energy of the shell's filled levels (eV), polymorph S272, and the U at which r²SCAN+U meets HSE06: U in + (HSE06 − at U in) / (at U in + 1 − at U in)
element  measured from                       HSE06  at U in  at U in + 1  U (eV)
Eu       the mean of the filled Br p levels  3.044  2.463    1.961        2.84

Mean energy of the shell's filled levels (eV), polymorph S272, and the U at which r²SCAN+U meets HSE06: U in + (HSE06 − at U in) / (at U in + 1 − at U in)
element  measured from                       HSE06  at U in  at U in + 1  U (eV)
Eu       the mean of the filled Br p levels  3.044  3.041    2.541        2.83

U by element, polymorph S272. The U used comes from the state before the last search, as the mean over that element's sites, and the last column is how far it moves when recalculated in that search's lowest state
element  U used (eV)  from              change (eV)
Eu       2.84         matched to HSE06  -0.01

Occupation-matrix control in r²SCAN+U, polymorph S272, Eu with 7 electrons: 1 of 1 starts converged (its two orbital bases give 1 distinct high-spin filling), and the lowest 1 are listed
start                                              above lowest (eV an ion)  gap (eV)  moments (μB)
↑ x3 y3 z3 x(y2-z2) y(z2-x2) z(x2-y2) xyz, ↓ none  0.0000                    2.65      Eu |m| 6.93 to 6.94

The routes to the ground state at that U, polymorph S272. Each is named for its start, which the run is free to leave. The fillings tried have the nominal charge's count of electrons, or one within an electron of it. Where none of them beat the state that the search began with, an element's lowest filling is that state's
route                          E (eV)         gap (eV)  moments (μB)
lowest of all                  -139379.9426   2.648     Eu +6.93,+6.93,+6.93,+6.94
each element's lowest filling  -139379.9426   2.65      Eu +6.93,+6.93,+6.93,+6.94
Our code's search              -139379.9426   2.648     Eu +6.93,+6.93,+6.93,+6.94
U-ramping                      not converged            none

The state that goes on, after relaxation of the cell and atoms in r²SCAN+U+D4, polymorph S272
state      atoms  volume (Å³ an atom)  space group  E (eV)         gap (eV)  moments (μB)
filling 1  36     33.04                P1           -139383.16528  2.672     Eu +6.93,+6.93,+6.94,+6.94

The primitive cell to which the supercells and wavevectors below refer, and its spins, polymorph S272
a =   7.4829  -0.0010   0.0063  (Å; length 7.483)
b =   0.0373   7.5792  -0.0146  (Å; length 7.579)
c =   2.0256   3.4826  20.9673  (Å; length 21.351)
element  fractional position   moment (μB)
Eu       0.1580 0.9607 0.3414  +6.93
Eu       0.6618 0.4608 0.3401  +6.93
Eu       0.7111 0.0432 0.1681  +6.94
Eu       0.2957 0.9661 0.8409  +6.94

Collinear spin orders in r²SCAN+U, polymorph S272: the lowest 14 of 33, each against parallel spins in its own supercell (rows of the matrix on the primitive cell)
supercell    spins     above parallel (meV a primitive cell)  gap (eV)
100/010/002  uuuddddu  0.003                                  2.70
100/010/001  uuud      0.036                                  2.69
100/011/002  uudddduu  0.888                                  2.72
100/011/002  udddduuu  0.916                                  2.72
100/011/002  uududdud  0.918                                  2.72
101/010/002  udddduuu  0.925                                  2.72
100/010/002  duuudddd  0.926                                  2.69
101/010/002  udduduud  0.926                                  2.72
100/011/002  udduduud  0.945                                  2.72
101/010/002  uuuudddd  0.982                                  2.72
101/010/002  uuuddddu  0.983                                  2.72
101/011/002  ududdudu  1.250                                  2.72
101/011/002  uduududd  1.250                                  2.72
101/011/002  udddduuu  1.252                                  2.72

The order that is called the lowest from here on, polymorph S272
uuuu in 100/010/001

Heisenberg fit, E = −Σ J s·s′ over pairs of unit spins within 11.54 Å, polymorph S272: 33 orders, rms energy 1.301 meV, rms miss of an order that is left out 0.030 meV
pair   distance (Å)  pairs a cell  J (meV)         error (meV)
Eu–Eu  5.18–5.21     2             0.157           0.002
Eu–Eu  5.25–5.29     3             0.153           0.002
Eu–Eu  5.32–5.35     3             0.140           0.002
Eu–Eu  7.48–7.48     4             0.004           0.001
Eu–Eu  7.58–7.58     4             0.002           0.001
Eu–Eu  7.98–8.02     2             0.007           0.002
Eu–Eu  9.11–9.12     3             0.001           0.001
Eu–Eu  9.17–9.19     4             0.001           0.001
Eu–Eu  9.26–9.26     1             not determined
Eu–Eu  9.77–9.77     2             not determined
Eu–Eu  10.63–10.63   5             0.001           0.001
Eu–Eu  10.68–10.68   4             0.000           0.002
Eu–Eu  10.82–10.84   2             not determined
Eu–Eu  11.32–11.32   2             not determined

Our DFT code, HSE06, polymorph S272, the lowest order, run in supercell 100/010/002
Crystal: 72 atoms, lattice volume = 2378.862 Å³
Magnetization: 56.0000 μB (352.0000 up, 296.0000 down)
Absolute magnetization: 56.7784 μB (∫|ρ↑−ρ↓|, with the PAW one-centre terms)
E sigma→0 (E₀):  -278152.976513 eV

Our DFT code, HSE06, polymorph S272, a rival (uuuddddu in 100/010/002), run in supercell 100/010/002
Crystal: 72 atoms, lattice volume = 2378.862 Å³
Magnetization: 0.0000 μB (324.0000 up, 324.0000 down)
Absolute magnetization: 56.7778 μB (∫|ρ↑−ρ↓|, with the PAW one-centre terms)
E sigma→0 (E₀):  -278152.976512 eV

That rival above the lowest order, polymorph S272. It is the closest among the orders that fit one supercell with the lowest, kept their moments before the hybrid and differ from it in the fitted pairs' alignments. The hybrid's difference is rounded to a hundredth of a meV
functional  meV a primitive cell
r²SCAN+U    0.003
HSE06       0.000

Classical Monte Carlo on the fitted couplings, without anisotropy, polymorph S272. Those that aren't determined keep the damped fit's own values. The order parameter m is the root of the spins' share in their strongest wavevector, and the other columns are the largest cell's. χ is from the net moment's mean square with nothing subtracted, so in a cell with a net moment it grows with the cell
T (K)  m, 288 spins  m, 1600 spins  m, 3136 spins  C (k_B a spin)  χ (μB/T a spin)  net moment / saturation  wavevector
0.216  0.786         0.706          0.670          0.84            1.57e+04         0.311                    0 0 0.25
0.286  0.703         0.772          0.690          0.84            5.87e+03         0.218                    0 0 0.25
0.38   0.682         0.634          0.542          0.81            2e+04            0.474                    0 0 0
0.504  0.675         0.587          0.527          0.77            1.13e+04         0.409                    0 0 0.25
0.669  0.643         0.585          0.551          0.74            2.42e+03         0.192                    0 0 0.5
0.888  0.641         0.520          0.490          0.96            2.26e+03         0.230                    0 0 0.25
1.18   0.573         0.475          0.462          1.00            2.44e+03         0.284                    0 0 0.25
1.56   0.498         0.374          0.356          0.95            936              0.196                    0 0 0.25
2      0.359         0.224          0.169          1.12            126              0.078                    0 0 0.25
2.57   0.262         0.141          0.106          0.54            26.9             0.042                    0 0 0.25
3.41   0.234         0.113          0.084          0.29            9.82             0.030                    0 0 0.25

Peaks in that Monte Carlo, polymorph S272
spins  peak of m's variance (K)  maximum of smoothed C (K)  its height (k_B a spin)
288    0.44                      1.8                        1.25
1600   0.22                      1.68                       1.21
3136   0.69                      1.68                       1.36
peak of m's variance for 8 sets of couplings drawn from the fit's errors, each cooled through half as many temperatures, 288 spins (K): 0.2, 0.51, 0.71, 0.52, 0.19, 0.33, 0.71, 0.4
their standard deviation (K): 0.2
m at the lowest temperature (0.0696 K), from the smallest cell to the largest: 0.760, 0.789, 0.896
the largest cell's strongest wavevector at the 33 temperatures below the peak: 0 0 0 at 14; 0 0 0.25 at 13; 0 0 0.5 at 6
its highest m there: 0.896

The lowest order after its own relaxation in r²SCAN+U+D4, polymorph S272
state         atoms  volume (Å³ an atom)  space group  E (eV)         gap (eV)  moments (μB)
lowest order  36     33.04                P1           -139383.16528  2.672     Eu +6.93,+6.93,+6.94,+6.94



Our DFT code, the lowest of the runs with spin–orbit coupling, polymorph S272. Fully relativistic potentials give this energy a zero of its own
Magnetization: |M| = 27.9035 μB,  M = (-0.7506, +2.5978, +27.7722) μB
E sigma→0 (E₀):  -139162.346286 eV
--- Hubbard shell moments (per corrected site; Tr N in electrons; μ in μ_B) ---
  shell 0 (Eu): Tr N=7.0063  μ_S=(-0.1872, +0.6478, +6.9259)  μ_L=(-0.0002, +0.0008, +0.0082)  μ=(-0.1874, +0.6487, +6.9341)
  shell 1 (Eu): Tr N=7.0065  μ_S=(-0.1872, +0.6479, +6.9260)  μ_L=(-0.0003, +0.0008, +0.0082)  μ=(-0.1874, +0.6486, +6.9342)
  shell 2 (Eu): Tr N=7.0063  μ_S=(-0.1871, +0.6477, +6.9248)  μ_L=(-0.0003, +0.0007, +0.0079)  μ=(-0.1875, +0.6485, +6.9327)
  shell 3 (Eu): Tr N=7.0068  μ_S=(-0.1872, +0.6478, +6.9253)  μ_L=(-0.0002, +0.0007, +0.0081)  μ=(-0.1873, +0.6485, +6.9334)

Our DFT code, high-frequency dielectric tensor by linear response in HSE06, polymorph S272, and the hybrid's share of exact exchange
  3.245    0.016   -0.013
  0.016    3.232    0.019
 -0.013    0.019    3.292
3 / trace = 3 / 9.770 = 0.307
Our DFT code warned that the k-mesh looks too coarse for this response.

On the structure relaxed in r2SCAN+EpsX+D4, polymorph S272 (36 atoms, P1, 32.828 Å³ an atom). The gaps are between the points of a coarse k-mesh, and so are upper limits
method and order              E (eV)         gap (eV)  net moment (μB)  moments (μB)
r2SCAN+EpsX+D4, lowest order  -139355.16679  5.291     28.0             Eu +6.96,+6.96,+6.96,+6.96
HSE06+D4, lowest order        -139084.5295   3.42      28.0             Eu +6.94,+6.94,+6.94,+6.94

The lowest order's own cell after that relaxation, and its moments over 0.3 μB, polymorph S272
a =   7.4660  -0.0018   0.0018  (Å; length 7.466)
b =   0.0365   7.5614  -0.0094  (Å; length 7.562)
c =   2.0078   3.4887  20.9302  (Å; length 21.314)
element  fractional position   moment (μB)
Eu       0.1589 0.9589 0.3414  +6.96
Eu       0.6628 0.4597 0.3403  +6.96
Eu       0.7110 0.0436 0.1680  +6.96
Eu       0.2952 0.9662 0.8408  +6.96

### Limits

An order is the lowest only among the collinear ones that were tried, and on the one state of the open shells that they started from. Any temperature is for classical spins with fitted couplings. For an open f shell that isn't half filled, those leave out the shell's large anisotropy, and the temperature is no prediction.

## Thermal expansion and heat capacity of polymorph S272

The phonons here are calculated in the learned interatomic potential that was used for the structure search.

A harmonic crystal doesn't expand. A real one does because its frequencies change with strain, so that straining it can lower the phonons' free energy at the cost of some elastic energy. Two routes are taken. The first expands to first order about the static structure, which gives every direction. The second finds the least of the free energy over several volumes, which also gives the bulk modulus against temperature, but it keeps the static shape of the cell at each volume. Neither includes the change of frequency that the phonons' own amplitudes bring.

### Polymorph S272

The structure (P1, 36 atoms) was taken from DFT and relaxed again in the learned potential, since phonons need a structure at rest in the forces that are used. Its volume went from 32.538 to 32.344 Å³ per atom, a change of −0.6%, and the furthest that an atom moved within the cell was 0.085 Å. The conventional cell is then a = 7.421, b = 7.508 and c = 21.280 Å, with α = 80.5°, β = 84.6° and γ = 89.7°.

The force constants come from moving each of the 36 atoms of the primitive cell by ±0.02 Å along three axes, in a supercell of 288 atoms whose shortest repeat is 21.2 Å. On a mesh of 10×10×4 wave vectors, which avoids Γ, the frequencies reach 7.37 THz and average 3.03 THz. The lowest is 0.15 THz, so none is imaginary.

The mesh's modes are spread as follows, per atom of the crystal. Each mode is divided among the elements by their shares of its kinetic energy.

| Frequency (THz) | All | Zn | Br | Ba | Eu |
| --- | --- | --- | --- | --- | --- |
| 0.00 to 0.25 | 0.0018 | 0.0001 | 0.0010 | 0.0003 | 0.0003 |
| 0.25 to 0.49 | 0.0107 | 0.0008 | 0.0061 | 0.0018 | 0.0020 |
| 0.49 to 0.74 | 0.0318 | 0.0025 | 0.0180 | 0.0052 | 0.0060 |
| 0.74 to 0.98 | 0.0819 | 0.0073 | 0.0484 | 0.0122 | 0.0141 |
| 0.98 to 1.23 | 0.1583 | 0.0144 | 0.0969 | 0.0203 | 0.0266 |
| 1.23 to 1.47 | 0.2088 | 0.0190 | 0.1208 | 0.0292 | 0.0398 |
| 1.47 to 1.72 | 0.2067 | 0.0175 | 0.1168 | 0.0312 | 0.0411 |
| 1.72 to 1.97 | 0.1912 | 0.0151 | 0.1212 | 0.0237 | 0.0313 |
| 1.97 to 2.21 | 0.1767 | 0.0113 | 0.1216 | 0.0175 | 0.0263 |
| 2.21 to 2.46 | 0.1849 | 0.0093 | 0.1274 | 0.0176 | 0.0305 |
| 2.46 to 2.70 | 0.2049 | 0.0095 | 0.1460 | 0.0208 | 0.0285 |
| 2.70 to 2.95 | 0.2067 | 0.0109 | 0.1453 | 0.0252 | 0.0253 |
| 2.95 to 3.20 | 0.1971 | 0.0104 | 0.1448 | 0.0242 | 0.0177 |
| 3.20 to 3.44 | 0.1864 | 0.0080 | 0.1423 | 0.0235 | 0.0126 |
| 3.44 to 3.69 | 0.2096 | 0.0057 | 0.1640 | 0.0264 | 0.0136 |
| 3.69 to 3.93 | 0.1722 | 0.0025 | 0.1350 | 0.0241 | 0.0106 |
| 3.93 to 4.18 | 0.1039 | 0.0010 | 0.0770 | 0.0216 | 0.0043 |
| 4.18 to 4.42 | 0.0221 | 0.0002 | 0.0145 | 0.0064 | 0.0010 |
| 5.16 to 5.41 | 0.0040 | 0.0001 | 0.0039 | 0.0000 | 0.0000 |
| 5.41 to 5.65 | 0.1071 | 0.0015 | 0.1044 | 0.0009 | 0.0003 |
| 5.65 to 5.90 | 0.0006 | 0.0003 | 0.0003 | 0.0000 | 0.0000 |
| 5.90 to 6.14 | 0.0767 | 0.0402 | 0.0358 | 0.0003 | 0.0004 |
| 6.14 to 6.39 | 0.0333 | 0.0176 | 0.0153 | 0.0003 | 0.0002 |
| 6.39 to 6.64 | 0.0499 | 0.0271 | 0.0225 | 0.0001 | 0.0001 |
| 6.64 to 6.88 | 0.0714 | 0.0406 | 0.0304 | 0.0002 | 0.0002 |
| 6.88 to 7.13 | 0.0921 | 0.0547 | 0.0367 | 0.0004 | 0.0003 |
| 7.13 to 7.37 | 0.0094 | 0.0056 | 0.0037 | 0.0000 | 0.0000 |

#### Heat capacity and entropy

With x = hν/kT, a mode adds k·x²eˣ/(eˣ − 1)² to the heat capacity, k[x/(eˣ − 1) − ln(1 − e⁻ˣ)] to the entropy, and hν/2 + kT ln(1 − e⁻ˣ) to the free energy. These are averaged over the mesh, and given per atom. The mean square frequency is 11.88 THz², which corresponds to a Debye temperature of (h/k)·√(5⟨ν²⟩/3) = 214 K.

| T (K) | Free energy (meV) | Energy (meV) | Entropy (k) | Cv (k) | Cv (J/(g K)) |
| --- | --- | --- | --- | --- | --- |
| 0 | 18.81 | 18.81 | 0.0000 | 0.0000 | 0.0000 |
| 30 | 18.42 | 19.69 | 0.4905 | 0.9511 | 0.0853 |
| 40 | 17.85 | 20.69 | 0.8213 | 1.3539 | 0.1215 |
| 50 | 17.00 | 22.00 | 1.1591 | 1.6724 | 0.1500 |
| 75 | 13.64 | 26.21 | 1.9457 | 2.1882 | 0.1963 |
| 100 | 8.70 | 31.26 | 2.6175 | 2.4685 | 0.2215 |
| 125 | 2.43 | 36.76 | 3.1873 | 2.6309 | 0.2360 |
| 150 | −4.97 | 42.55 | 3.6765 | 2.7310 | 0.2450 |
| 200 | −22.62 | 54.58 | 4.4792 | 2.8407 | 0.2549 |
| 250 | −43.34 | 66.95 | 5.1196 | 2.8955 | 0.2598 |
| 300 | −66.58 | 79.50 | 5.6504 | 2.9264 | 0.2625 |
| 350 | −91.92 | 92.15 | 6.1031 | 2.9455 | 0.2643 |
| 400 | −119.08 | 104.87 | 6.4973 | 2.9580 | 0.2654 |
| 450 | −147.85 | 117.64 | 6.8462 | 2.9667 | 0.2662 |
| 500 | −178.03 | 130.43 | 7.1591 | 2.9730 | 0.2667 |
| 600 | −242.13 | 156.09 | 7.7020 | 2.9812 | 0.2675 |
| 700 | −310.53 | 181.80 | 8.1619 | 2.9861 | 0.2679 |
| 800 | −382.62 | 207.55 | 8.5609 | 2.9894 | 0.2682 |
| 900 | −457.94 | 233.32 | 8.9131 | 2.9916 | 0.2684 |
| 1000 | −536.13 | 259.11 | 9.2284 | 2.9932 | 0.2685 |

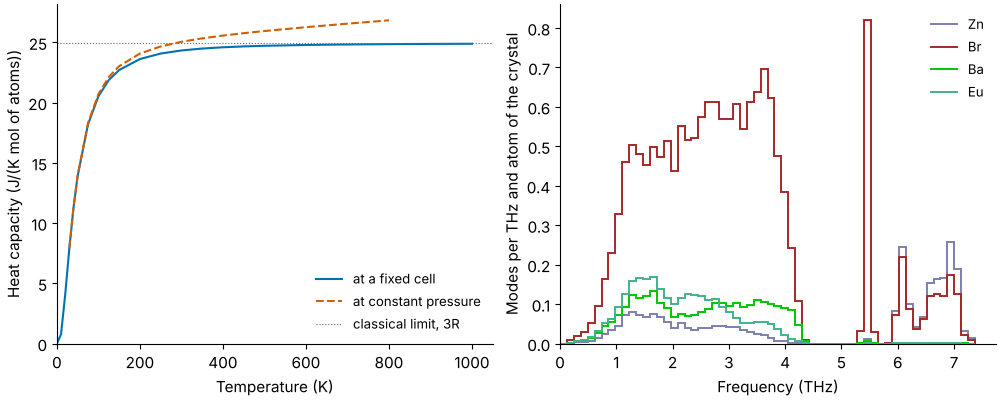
The lattice's heat capacity in S272 (left), and the density of the phonons from which it comes, divided among the elements by their shares of each mode's kinetic energy (right). The curve at constant pressure ends before the strain from warming passes 1.7% in the mean or 3% in one direction.

#### Stiffness

The cell was strained by ±0.6% in each of the six Voigt directions, with shears as engineering strains, and its atoms were relaxed each time. x, y and z are the Cartesian axes in which the conventional cell's unit vectors are a = (1.000, 0.000, 0.000), b = (0.005, 1.000, 0.000), c = (0.094, 0.164, 0.982). Stresses are in GPa, and positive in tension.

| Strain | xx | yy | zz | yz | xz | xy | Energy (meV/atom) | Largest shift (Å) |
| --- | --- | --- | --- | --- | --- | --- | --- | --- |
| +xx | 0.271 | 0.104 | 0.087 | −0.001 | −0.001 | 0.007 | 0.169 | 0.017 |
| −xx | −0.287 | −0.109 | −0.091 | 0.001 | 0.000 | −0.008 | 0.172 | 0.016 |
| +yy | 0.104 | 0.259 | 0.103 | 0.006 | 0.001 | 0.006 | 0.162 | 0.020 |
| −yy | −0.109 | −0.272 | −0.107 | −0.005 | −0.001 | −0.007 | 0.167 | 0.018 |
| +zz | 0.087 | 0.102 | 0.275 | 0.014 | −0.002 | 0.005 | 0.167 | 0.026 |
| −zz | −0.091 | −0.108 | −0.282 | −0.015 | 0.002 | −0.005 | 0.170 | 0.026 |
| +yz | −0.002 | 0.005 | 0.015 | 0.050 | 0.000 | 0.000 | 0.034 | 0.011 |
| −yz | 0.000 | −0.005 | −0.015 | −0.050 | 0.000 | 0.000 | 0.034 | 0.011 |
| +xz | 0.000 | 0.001 | −0.002 | 0.000 | 0.038 | 0.002 | 0.026 | 0.014 |
| −xz | 0.000 | −0.002 | 0.002 | 0.000 | −0.038 | −0.002 | 0.023 | 0.015 |
| +xy | 0.007 | 0.006 | 0.004 | 0.000 | 0.002 | 0.065 | 0.043 | 0.010 |
| −xy | −0.008 | −0.007 | −0.006 | 0.000 | −0.002 | −0.065 | 0.043 | 0.010 |

Each column of the stiffness is the difference between two such stresses over 0.012. So C₁₁ = (0.271 − (−0.287))/0.012 = 46.5 GPa. Making the matrix symmetric and giving it the relaxed structure's symmetry changes no entry by more than 0.1 GPa.

| C (GPa) | xx | yy | zz | yz | xz | xy |
| --- | --- | --- | --- | --- | --- | --- |
| xx | 46.5 | 17.7 | 14.8 | −0.2 | 0.0 | 1.2 |
| yy | 17.7 | 44.3 | 17.5 | 0.9 | 0.3 | 1.1 |
| zz | 14.8 | 17.5 | 46.4 | 2.5 | −0.3 | 0.9 |
| yz | −0.2 | 0.9 | 2.5 | 8.4 | 0.0 | 0.0 |
| xz | 0.0 | 0.3 | −0.3 | 0.0 | 6.3 | 0.3 |
| xy | 1.2 | 1.1 | 0.9 | 0.0 | 0.3 | 10.8 |

Its least eigenvalue is 6.2 GPa, so it resists every strain. Its inverse is the compliance S, and one over the sum of S's upper left nine entries is the static bulk modulus under even pressure, 26.1 GPa.

#### Grüneisen parameters

The force constants were calculated again in each of the twelve strained cells. A mode with eigenvector e and angular frequency ω then has γᵢ = −⟨e|∂D/∂εᵢ|e⟩/(2ω²) = −∂ln ω/∂εᵢ, where D is the dynamical matrix, and its volume parameter is the mean of γ along x, y and z. The optical modes at Γ are these. Modes within 0.005 THz share their mean. No separate long-range electric term is added to the phonons, so the splitting of longitudinal from transverse optical modes is missing at Γ and rough near it.

| Mode | THz | Mostly | γ xx | γ yy | γ zz | γ volume |
| --- | --- | --- | --- | --- | --- | --- |
| 4 | 0.48 | Br 55% | 0.42 | 0.90 | −0.90 | 0.14 |
| 5 | 0.59 | Br 53% | 1.61 | 0.30 | 0.51 | 0.81 |
| 6 | 0.62 | Br 65% | 2.36 | 3.20 | −0.20 | 1.79 |
| 7 | 0.66 | Br 65% | 2.49 | 2.64 | 0.50 | 1.88 |
| 8 | 0.90 | Br 67% | 1.25 | 1.72 | 0.05 | 1.01 |
| 9 | 1.08 | Br 71% | 1.85 | 1.96 | 1.38 | 1.73 |
| 10 | 1.10 | Br 66% | 1.13 | 1.51 | 1.23 | 1.29 |
| 11 | 1.19 | Br 76% | 2.68 | 3.12 | 0.38 | 2.06 |
| 12 | 1.23 | Br 82% | 1.87 | 2.34 | 0.30 | 1.50 |
| 13 | 1.31 | Br 70% | 3.16 | 2.29 | 1.05 | 2.17 |
| 14 | 1.35 | Br 75% | 2.42 | 1.82 | 0.79 | 1.68 |
| 15 | 1.37 | Br 78% | 4.38 | 3.77 | 1.57 | 3.24 |
| 16 | 1.43 | Br 84% | 2.84 | 2.76 | 1.51 | 2.37 |
| 17 | 1.45 | Br 60% | 1.55 | 1.21 | 1.20 | 1.32 |
| 18 | 1.49 | Eu 56% | 1.80 | 2.11 | 0.66 | 1.52 |
| 19 | 1.52 | Br 42% | 1.81 | 1.86 | 0.88 | 1.52 |
| 20 | 1.55 | Br 49% | 1.52 | 1.42 | 1.12 | 1.35 |
| 21 | 1.58 | Br 75% | 0.77 | 2.39 | 1.46 | 1.54 |
| 22 | 1.59 | Br 46% | 1.66 | 1.61 | 0.96 | 1.41 |
| 23 | 1.64 | Br 48% | 2.19 | 1.50 | 1.50 | 1.73 |
| 24 | 1.67 | Br 42% | 1.84 | 1.82 | 1.28 | 1.65 |
| 25 | 1.69 | Br 37% | 1.97 | 2.16 | 1.38 | 1.84 |
| 26 | 1.71 | Br 42% | 2.30 | 1.62 | 1.39 | 1.77 |
| 27 | 1.72 | Br 46% | 1.60 | 1.54 | 0.92 | 1.35 |
| 28 | 1.75 | Br 64% | 1.38 | 1.99 | 1.79 | 1.72 |
| 29 | 1.79 | Br 52% | 1.49 | 1.98 | 1.37 | 1.62 |
| 30 | 1.81 | Br 71% | 1.55 | 1.83 | 2.02 | 1.80 |
| 31 | 1.84 | Br 71% | 1.39 | 1.91 | 1.47 | 1.59 |
| 32 | 1.85 | Br 56% | 1.28 | 1.38 | 1.31 | 1.32 |
| 33 | 1.89 | Br 55% | 1.77 | 1.82 | 1.80 | 1.80 |
| 34 | 1.92 | Br 90% | 1.89 | 2.37 | 2.03 | 2.10 |
| 35 | 1.95 | Br 71% | 1.95 | 2.59 | 1.84 | 2.13 |
| 36 | 1.98 | Br 55% | 1.36 | 1.33 | 1.59 | 1.43 |
| 37 | 2.02 | Br 64% | 1.72 | 1.80 | 1.56 | 1.69 |
| 38 | 2.08 | Br 66% | 1.20 | 1.82 | 1.47 | 1.50 |
| 39 | 2.10 | Br 79% | 1.89 | 1.97 | 1.72 | 1.86 |
| 40 | 2.11 | Br 76% | 1.49 | 1.80 | 1.53 | 1.61 |
| 41 | 2.13 | Br 84% | 1.67 | 1.77 | 2.01 | 1.81 |
| 42 | 2.18 | Br 80% | 1.38 | 2.13 | 1.29 | 1.60 |
| 43 | 2.19 | Br 80% | 1.68 | 1.38 | 1.25 | 1.44 |
| 44 | 2.22 | Br 81% | 1.32 | 1.65 | 1.24 | 1.40 |
| 45 | 2.26 | Br 75% | 1.21 | 1.30 | 1.29 | 1.26 |
| 46 | 2.28 | Br 57% | 1.21 | 1.19 | 1.03 | 1.14 |
| 47 | 2.32 | Br 77% | 1.24 | 1.44 | 1.18 | 1.29 |
| 48 | 2.37 | Br 86% | 1.48 | 1.50 | 1.60 | 1.53 |
| 49 | 2.40 | Br 80% | 1.70 | 1.41 | 2.05 | 1.72 |
| 50 | 2.45 | Br 57% | 1.30 | 1.74 | 1.53 | 1.52 |
| 51 | 2.52 | Br 66% | 1.45 | 1.36 | 1.07 | 1.30 |
| 52 | 2.58 | Br 76% | 1.43 | 1.40 | 1.70 | 1.51 |
| 53 | 2.62 | Br 60% | 1.48 | 1.46 | 1.20 | 1.38 |
| 54 | 2.65 | Br 79% | 1.63 | 1.67 | 1.60 | 1.64 |
| 55 | 2.68 | Br 72% | 1.57 | 1.78 | 1.71 | 1.68 |
| 56 | 2.75 | Br 62% | 1.38 | 1.57 | 1.16 | 1.37 |
| 57 | 2.82 | Br 78% | 1.40 | 1.24 | 1.61 | 1.42 |
| 58 | 2.84 | Br 75% | 1.37 | 1.34 | 1.37 | 1.36 |
| 59 | 2.89 | Br 68% | 1.68 | 1.33 | 0.99 | 1.33 |
| 60 | 2.93 | Br 60% | 1.74 | 1.28 | 1.53 | 1.52 |
| 61 | 3.01 | Br 74% | 1.69 | 1.55 | 1.38 | 1.54 |
| 62 | 3.02 | Br 63% | 1.50 | 1.56 | 1.37 | 1.48 |
| 63 | 3.09 | Br 72% | 1.51 | 1.63 | 1.18 | 1.44 |
| 64 | 3.13 | Br 67% | 1.64 | 1.60 | 1.36 | 1.53 |
| 65 | 3.16 | Br 71% | 1.45 | 2.13 | 1.16 | 1.58 |
| 66 | 3.21 | Br 75% | 1.39 | 1.60 | 1.24 | 1.41 |
| 67 | 3.27 | Br 65% | 2.03 | 1.40 | 1.59 | 1.68 |
| 68 | 3.31 | Br 69% | 1.55 | 1.56 | 1.34 | 1.48 |
| 69 | 3.35 | Br 76% | 1.11 | 1.76 | 1.40 | 1.42 |
| 70 | 3.35 | Br 73% | 1.11 | 1.76 | 1.40 | 1.42 |
| 71 | 3.39 | Br 74% | 1.90 | 1.62 | 1.70 | 1.74 |
| 72 | 3.45 | Br 46% | 1.60 | 1.80 | 1.69 | 1.70 |
| 73 | 3.48 | Br 80% | 1.98 | 1.82 | 1.31 | 1.70 |
| 74 | 3.54 | Br 64% | 1.43 | 1.73 | 1.79 | 1.65 |
| 75 | 3.56 | Br 64% | 1.02 | 1.61 | 1.34 | 1.32 |
| 76 | 3.58 | Br 76% | 1.11 | 2.43 | 1.10 | 1.55 |
| 77 | 3.60 | Br 72% | 1.11 | 1.64 | 1.19 | 1.32 |
| 78 | 3.61 | Br 84% | 1.58 | 1.52 | 1.65 | 1.58 |
| 79 | 3.67 | Br 82% | 1.68 | 1.72 | 1.63 | 1.68 |
| 80 | 3.70 | Br 75% | 1.67 | 1.69 | 1.66 | 1.67 |
| 81 | 3.71 | Br 76% | 1.51 | 1.51 | 1.01 | 1.35 |
| 82 | 3.73 | Br 83% | 1.46 | 1.96 | 1.22 | 1.55 |
| 83 | 3.77 | Br 80% | 1.33 | 1.80 | 1.18 | 1.44 |
| 84 | 3.80 | Br 81% | 1.27 | 1.65 | 1.20 | 1.38 |
| 85 | 3.85 | Br 78% | 1.24 | 1.09 | 1.56 | 1.30 |
| 86 | 3.89 | Br 85% | 1.67 | 2.01 | 0.86 | 1.51 |
| 87 | 3.91 | Br 72% | 1.88 | 1.79 | 2.16 | 1.94 |
| 88 | 3.95 | Br 78% | 1.89 | 1.71 | 1.84 | 1.81 |
| 89 | 4.02 | Br 88% | 2.14 | 0.85 | 1.54 | 1.51 |
| 90 | 4.04 | Br 87% | 1.92 | 1.68 | 1.13 | 1.58 |
| 91 | 4.11 | Br 81% | 1.81 | 0.99 | 1.76 | 1.52 |
| 92 | 4.42 | Br 59% | 1.13 | 1.21 | 1.03 | 1.12 |
| 93 | 5.46 | Br 98% | 0.82 | 0.60 | 1.09 | 0.84 |
| 94 | 5.46 | Br 99% | 0.82 | 0.60 | 1.09 | 0.84 |
| 95 | 5.49 | Br 96% | 0.92 | 0.47 | 1.05 | 0.81 |
| 96 | 5.54 | Br 98% | 0.67 | 0.66 | 0.85 | 0.73 |
| 97 | 5.89 | Zn 53% | 0.69 | 0.66 | 1.18 | 0.84 |
| 98 | 5.97 | Zn 54% | 0.73 | 0.54 | 1.12 | 0.80 |
| 99 | 6.00 | Zn 54% | 0.67 | 0.52 | 0.97 | 0.72 |
| 100 | 6.04 | Zn 54% | 0.59 | 0.61 | 1.31 | 0.84 |
| 101 | 6.47 | Zn 52% | 0.70 | 0.74 | 1.49 | 0.98 |
| 102 | 6.63 | Zn 56% | 0.64 | 0.58 | 1.19 | 0.80 |
| 103 | 6.67 | Zn 57% | 0.51 | 0.63 | 1.04 | 0.73 |
| 104 | 6.84 | Zn 59% | 0.69 | 0.66 | 1.20 | 0.85 |
| 105 | 6.85 | Zn 60% | 0.87 | 0.55 | 1.22 | 0.88 |
| 106 | 6.87 | Zn 60% | 0.87 | 0.55 | 1.20 | 0.87 |
| 107 | 7.02 | Zn 59% | 0.68 | 0.53 | 0.89 | 0.70 |
| 108 | 7.40 | Zn 60% | 0.73 | 0.51 | 0.77 | 0.67 |

Over the whole mesh, with the branches numbered by frequency at each wave vector:

| Branch | Range (THz) | Mean γ | Its standard deviation | Heat capacity at 300 K (k) | Mostly |
| --- | --- | --- | --- | --- | --- |
| 1 | 0.15 to 0.98 | 1.13 | 0.45 | 0.999 | Br 56% |
| 2 | 0.17 to 1.00 | 1.13 | 0.36 | 0.999 | Br 57% |
| 3 | 0.28 to 1.02 | 1.24 | 0.35 | 0.999 | Br 58% |
| 4 | 0.39 to 1.07 | 1.19 | 0.34 | 0.998 | Br 59% |
| 5 | 0.53 to 1.11 | 1.35 | 0.35 | 0.998 | Br 60% |
| 6 | 0.66 to 1.15 | 1.31 | 0.29 | 0.998 | Br 60% |
| 7 | 0.71 to 1.18 | 1.29 | 0.32 | 0.998 | Br 60% |
| 8 | 0.86 to 1.20 | 1.33 | 0.32 | 0.997 | Br 61% |
| 9 | 0.95 to 1.23 | 1.34 | 0.30 | 0.997 | Br 61% |
| 10 | 1.03 to 1.26 | 1.36 | 0.28 | 0.997 | Br 61% |
| 11 | 1.17 to 1.31 | 1.29 | 0.25 | 0.997 | Br 60% |
| 12 | 1.20 to 1.33 | 1.29 | 0.25 | 0.997 | Br 61% |
| 13 | 1.23 to 1.35 | 1.35 | 0.25 | 0.996 | Br 59% |
| 14 | 1.27 to 1.37 | 1.41 | 0.34 | 0.996 | Br 57% |
| 15 | 1.31 to 1.41 | 1.53 | 0.37 | 0.996 | Br 57% |
| 16 | 1.34 to 1.44 | 1.62 | 0.34 | 0.996 | Br 58% |
| 17 | 1.37 to 1.48 | 1.57 | 0.31 | 0.996 | Br 58% |
| 18 | 1.41 to 1.51 | 1.57 | 0.29 | 0.995 | Br 58% |
| 19 | 1.45 to 1.54 | 1.46 | 0.25 | 0.995 | Br 56% |
| 20 | 1.47 to 1.58 | 1.53 | 0.24 | 0.995 | Br 57% |
| 21 | 1.52 to 1.61 | 1.55 | 0.22 | 0.995 | Br 56% |
| 22 | 1.56 to 1.65 | 1.57 | 0.21 | 0.995 | Br 58% |
| 23 | 1.59 to 1.70 | 1.57 | 0.17 | 0.994 | Br 56% |
| 24 | 1.62 to 1.72 | 1.56 | 0.16 | 0.994 | Br 57% |
| 25 | 1.64 to 1.78 | 1.51 | 0.15 | 0.994 | Br 57% |
| 26 | 1.68 to 1.80 | 1.55 | 0.18 | 0.994 | Br 57% |
| 27 | 1.71 to 1.84 | 1.49 | 0.15 | 0.993 | Br 60% |
| 28 | 1.75 to 1.87 | 1.52 | 0.16 | 0.993 | Br 61% |
| 29 | 1.78 to 1.92 | 1.58 | 0.17 | 0.993 | Br 63% |
| 30 | 1.81 to 1.95 | 1.59 | 0.20 | 0.993 | Br 65% |
| 31 | 1.83 to 1.99 | 1.63 | 0.15 | 0.992 | Br 66% |
| 32 | 1.86 to 2.01 | 1.64 | 0.19 | 0.992 | Br 66% |
| 33 | 1.90 to 2.13 | 1.67 | 0.18 | 0.992 | Br 67% |
| 34 | 1.92 to 2.15 | 1.68 | 0.23 | 0.991 | Br 69% |
| 35 | 1.95 to 2.18 | 1.68 | 0.22 | 0.991 | Br 69% |
| 36 | 1.98 to 2.23 | 1.73 | 0.21 | 0.991 | Br 69% |
| 37 | 2.02 to 2.26 | 1.69 | 0.17 | 0.990 | Br 69% |
| 38 | 2.07 to 2.33 | 1.70 | 0.20 | 0.990 | Br 68% |
| 39 | 2.10 to 2.39 | 1.72 | 0.19 | 0.990 | Br 68% |
| 40 | 2.11 to 2.42 | 1.75 | 0.22 | 0.989 | Br 67% |
| 41 | 2.14 to 2.47 | 1.72 | 0.20 | 0.989 | Br 69% |
| 42 | 2.17 to 2.50 | 1.70 | 0.17 | 0.988 | Br 69% |
| 43 | 2.19 to 2.52 | 1.65 | 0.15 | 0.988 | Br 71% |
| 44 | 2.23 to 2.55 | 1.57 | 0.12 | 0.988 | Br 71% |
| 45 | 2.26 to 2.59 | 1.51 | 0.14 | 0.987 | Br 71% |
| 46 | 2.29 to 2.63 | 1.53 | 0.13 | 0.987 | Br 71% |
| 47 | 2.31 to 2.65 | 1.53 | 0.12 | 0.987 | Br 72% |
| 48 | 2.36 to 2.70 | 1.53 | 0.12 | 0.986 | Br 72% |
| 49 | 2.40 to 2.71 | 1.51 | 0.12 | 0.986 | Br 71% |
| 50 | 2.44 to 2.73 | 1.52 | 0.10 | 0.986 | Br 72% |
| 51 | 2.48 to 2.76 | 1.48 | 0.11 | 0.985 | Br 70% |
| 52 | 2.52 to 2.80 | 1.54 | 0.10 | 0.985 | Br 70% |
| 53 | 2.62 to 2.82 | 1.51 | 0.10 | 0.985 | Br 71% |
| 54 | 2.63 to 2.84 | 1.49 | 0.10 | 0.984 | Br 71% |
| 55 | 2.68 to 2.86 | 1.47 | 0.11 | 0.984 | Br 71% |
| 56 | 2.74 to 2.89 | 1.41 | 0.12 | 0.984 | Br 71% |
| 57 | 2.77 to 2.91 | 1.45 | 0.10 | 0.983 | Br 70% |
| 58 | 2.81 to 2.94 | 1.45 | 0.11 | 0.983 | Br 70% |
| 59 | 2.83 to 2.97 | 1.47 | 0.14 | 0.982 | Br 69% |
| 60 | 2.86 to 3.00 | 1.49 | 0.10 | 0.982 | Br 70% |
| 61 | 2.91 to 3.03 | 1.49 | 0.10 | 0.981 | Br 72% |
| 62 | 2.96 to 3.06 | 1.52 | 0.11 | 0.981 | Br 72% |
| 63 | 3.00 to 3.09 | 1.51 | 0.10 | 0.981 | Br 73% |
| 64 | 3.03 to 3.14 | 1.50 | 0.10 | 0.980 | Br 74% |
| 65 | 3.07 to 3.18 | 1.49 | 0.08 | 0.980 | Br 74% |
| 66 | 3.11 to 3.21 | 1.46 | 0.10 | 0.979 | Br 74% |
| 67 | 3.14 to 3.26 | 1.48 | 0.10 | 0.979 | Br 75% |
| 68 | 3.16 to 3.31 | 1.42 | 0.09 | 0.978 | Br 74% |
| 69 | 3.20 to 3.34 | 1.46 | 0.11 | 0.978 | Br 75% |
| 70 | 3.23 to 3.38 | 1.48 | 0.11 | 0.977 | Br 76% |
| 71 | 3.26 to 3.41 | 1.53 | 0.10 | 0.977 | Br 76% |
| 72 | 3.29 to 3.45 | 1.49 | 0.10 | 0.976 | Br 76% |
| 73 | 3.31 to 3.49 | 1.53 | 0.08 | 0.976 | Br 80% |
| 74 | 3.34 to 3.53 | 1.53 | 0.10 | 0.975 | Br 76% |
| 75 | 3.36 to 3.56 | 1.56 | 0.08 | 0.975 | Br 76% |
| 76 | 3.39 to 3.58 | 1.54 | 0.08 | 0.974 | Br 78% |
| 77 | 3.43 to 3.61 | 1.59 | 0.09 | 0.974 | Br 78% |
| 78 | 3.46 to 3.64 | 1.60 | 0.10 | 0.973 | Br 80% |
| 79 | 3.48 to 3.67 | 1.62 | 0.09 | 0.973 | Br 80% |
| 80 | 3.50 to 3.70 | 1.60 | 0.07 | 0.972 | Br 79% |
| 81 | 3.55 to 3.73 | 1.58 | 0.06 | 0.972 | Br 80% |
| 82 | 3.57 to 3.75 | 1.56 | 0.08 | 0.971 | Br 79% |
| 83 | 3.61 to 3.79 | 1.55 | 0.11 | 0.971 | Br 78% |
| 84 | 3.66 to 3.82 | 1.53 | 0.12 | 0.970 | Br 79% |
| 85 | 3.67 to 3.90 | 1.51 | 0.12 | 0.970 | Br 78% |
| 86 | 3.73 to 3.93 | 1.54 | 0.11 | 0.969 | Br 78% |
| 87 | 3.78 to 3.98 | 1.58 | 0.11 | 0.968 | Br 78% |
| 88 | 3.80 to 4.04 | 1.56 | 0.11 | 0.968 | Br 77% |
| 89 | 3.85 to 4.06 | 1.52 | 0.06 | 0.967 | Br 78% |
| 90 | 3.89 to 4.18 | 1.47 | 0.10 | 0.966 | Br 73% |
| 91 | 3.94 to 4.22 | 1.48 | 0.05 | 0.965 | Br 70% |
| 92 | 4.06 to 4.38 | 1.40 | 0.09 | 0.963 | Br 66% |
| 93 | 5.40 to 5.46 | 0.78 | 0.03 | 0.940 | Br 97% |
| 94 | 5.41 to 5.46 | 0.76 | 0.03 | 0.939 | Br 98% |
| 95 | 5.43 to 5.50 | 0.79 | 0.03 | 0.939 | Br 97% |
| 96 | 5.48 to 5.54 | 0.70 | 0.02 | 0.938 | Br 98% |
| 97 | 5.89 to 6.10 | 0.86 | 0.01 | 0.926 | Zn 52% |
| 98 | 5.98 to 6.15 | 0.79 | 0.02 | 0.925 | Zn 52% |
| 99 | 6.00 to 6.19 | 0.73 | 0.03 | 0.924 | Zn 53% |
| 100 | 6.05 to 6.40 | 0.81 | 0.02 | 0.921 | Zn 53% |
| 101 | 6.47 to 6.59 | 0.95 | 0.03 | 0.914 | Zn 53% |
| 102 | 6.60 to 6.66 | 0.79 | 0.04 | 0.911 | Zn 57% |
| 103 | 6.61 to 6.78 | 0.80 | 0.04 | 0.910 | Zn 56% |
| 104 | 6.75 to 6.86 | 0.80 | 0.04 | 0.907 | Zn 58% |
| 105 | 6.81 to 6.97 | 0.79 | 0.04 | 0.904 | Zn 59% |
| 106 | 6.87 to 7.02 | 0.82 | 0.04 | 0.903 | Zn 60% |
| 107 | 6.95 to 7.12 | 0.76 | 0.05 | 0.901 | Zn 59% |
| 108 | 6.99 to 7.37 | 0.77 | 0.04 | 0.898 | Zn 60% |

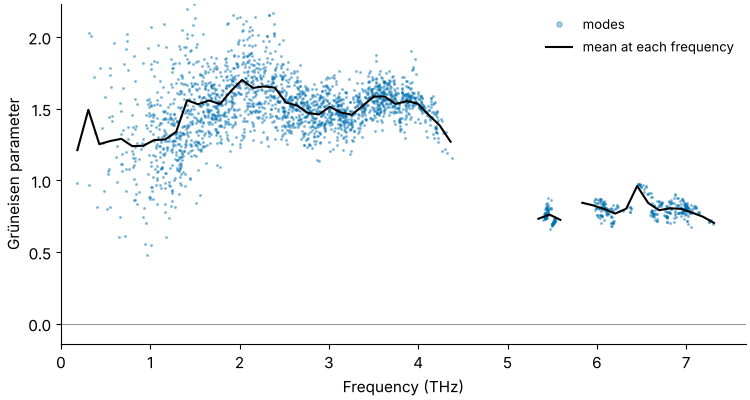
The volume Grüneisen parameters of 2,500 modes of S272 picked at random from the mesh, of which 11 lie outside the plot. A positive one softens as the crystal swells. Modes with a negative one hold 0.0% of the heat capacity at 300 K.

#### Expansion to first order

Warming at a fixed cell builds up a thermal pressure, positive in compression, whose slope with temperature is Σ c·γᵢ/V over the modes, where c is a mode's heat capacity. Letting the cell yield turns that into α = S·Σ c·γ/V. At 300 K, Cv = 2.9264 k per atom and V = 32.344 Å³ per atom, so Cv/V = 1.2492 MPa/K.

| Direction | γ, weighted by heat capacity | Thermal pressure's slope (MPa/K) | α (10⁻⁶/K) |
| --- | --- | --- | --- |
| xx | 1.512 | 1.888 | 26.01 |
| yy | 1.547 | 1.932 | 28.48 |
| zz | 1.170 | 1.461 | 12.44 |
| yz | 0.056 | 0.070 | 2.22 |
| xz | −0.025 | −0.031 | −4.88 |
| xy | −0.007 | −0.009 | −7.38 |

The first three add up to a volume coefficient of 66.9×10⁻⁶/K, and the shears are engineering strains. The tensor's principal values are 12.0, 23.5, 31.4×10⁻⁶/K. Zero-point motion alone swells the static cell by 0.46% in volume. The heat capacity at constant pressure adds T·V·α·C·α, which is 0.0862 k per atom at 300 K.

| T (K) | γ = αBV/Cv | α along a (10⁻⁶/K) | along b | along c | α volume | Volume over the static one (%) | Cp (J/(K mol of atoms)) |
| --- | --- | --- | --- | --- | --- | --- | --- |
| 30 | 1.471 | 10.23 | 11.91 | 0.61 | 22.87 | 0.483 | 7.917 |
| 40 | 1.478 | 14.05 | 16.19 | 2.43 | 32.71 | 0.511 | 11.282 |
| 50 | 1.474 | 16.87 | 19.30 | 4.17 | 40.29 | 0.548 | 13.951 |
| 75 | 1.452 | 21.00 | 23.67 | 7.44 | 51.93 | 0.665 | 18.304 |
| 100 | 1.434 | 23.03 | 25.68 | 9.39 | 57.86 | 0.803 | 20.706 |
| 125 | 1.422 | 24.13 | 26.73 | 10.57 | 61.16 | 0.952 | 22.126 |
| 150 | 1.415 | 24.78 | 27.34 | 11.31 | 63.15 | 1.107 | 23.028 |
| 200 | 1.406 | 25.48 | 27.97 | 12.13 | 65.28 | 1.429 | 24.075 |
| 250 | 1.402 | 25.82 | 28.28 | 12.55 | 66.34 | 1.759 | 24.662 |
| 300 | 1.399 | 26.01 | 28.44 | 12.78 | 66.92 | 2.092 | 25.048 |
| 350 | 1.397 | 26.12 | 28.55 | 12.93 | 67.29 | 2.427 | 25.335 |
| 400 | 1.396 | 26.20 | 28.61 | 13.02 | 67.52 | 2.764 | 25.567 |
| 450 | 1.396 | 26.25 | 28.66 | 13.09 | 67.69 | 3.103 | 25.765 |
| 500 | 1.395 | 26.29 | 28.69 | 13.14 | 67.81 | 3.441 | 25.943 |
| 600 | 1.395 | 26.34 | 28.73 | 13.20 | 67.96 | 4.120 | 26.263 |
| 700 | 1.394 | 26.37 | 28.76 | 13.24 | 68.05 | 4.800 | 26.555 |
| 800 | 1.394 | 26.39 | 28.78 | 13.26 | 68.11 | 5.481 | 26.832 |

Under 30 K the mesh is too coarse for the few modes that count. By 900 K the strain from warming has passed 1.7% in the mean or 3% in one direction, and a theory of first order gives no value.

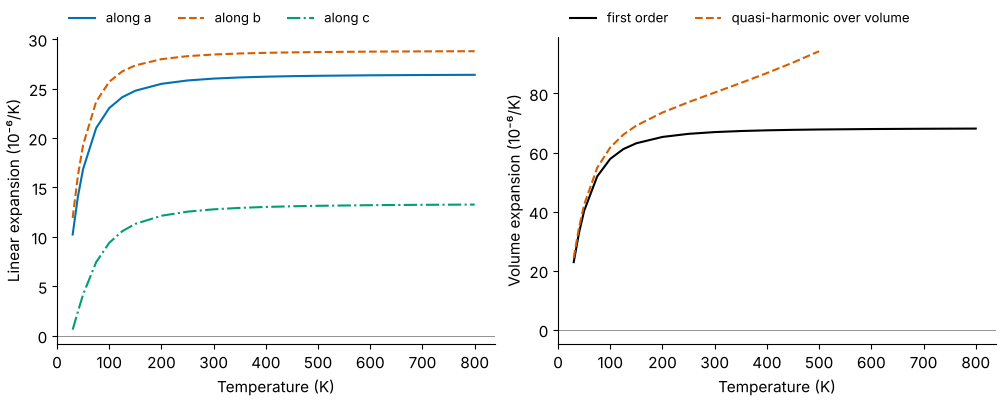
The coefficients of thermal expansion of S272, along the conventional cell's axes to first order (left) and of its volume (right). The first-order curves end before the strain from warming passes 1.7% in the mean or 3% in one direction. The quasi-harmonic curve ends where its least free energy leaves the volumes in the fit, or at 1,000 K.

#### The quasi-harmonic approximation over volume

At each of these volumes the cell's shape and the atoms were relaxed in the static potential, and the phonons were calculated again. Energies are in meV per atom, the static one being measured from the static minimum.

| Change (%) | Volume (Å³/atom) | Static energy | Static pressure (GPa) | Lowest mode (THz) | Mean (THz) | Phonons' free energy at 0 K | 300 K | 600 K | 900 K | In the fit |
| --- | --- | --- | --- | --- | --- | --- | --- | --- | --- | --- |
| −3.5 | 31.212 | 3.50 | 1.029 | 0.16 | 3.174 | 19.69 | −62.77 | −234.65 | −446.76 | yes |
| −2.0 | 31.697 | 1.10 | 0.559 | 0.16 | 3.111 | 19.30 | −64.40 | −237.85 | −451.55 | yes |
| −1.0 | 32.021 | 0.27 | 0.270 | 0.16 | 3.072 | 19.06 | −65.46 | −239.94 | −454.66 | yes |
| 0.0 | 32.344 | 0.00 | 0.000 | 0.15 | 3.032 | 18.81 | −66.58 | −242.13 | −457.94 | yes |
| 1.0 | 32.668 | 0.26 | −0.253 | 0.15 | 2.994 | 18.57 | −67.66 | −244.27 | −461.14 | yes |
| 2.0 | 32.991 | 1.01 | −0.488 | 0.15 | 2.956 | 18.34 | −68.78 | −246.48 | −464.45 | yes |
| 3.5 | 33.476 | 2.98 | −0.809 | 0.15 | 2.902 | 18.00 | −70.47 | −249.82 | −469.44 | yes |
| 5.0 | 33.961 | 5.87 | −1.091 | 0.14 | 2.852 | 17.69 | −72.17 | −253.17 | −474.46 | yes |
| 7.0 | 34.608 | 9.67 | −1.211 | 0.13 | 2.824 | 17.52 | −73.55 | −255.92 | −478.58 | no |
| 9.5 | 35.417 | 15.71 | −1.232 | 0.12 | 2.806 | 17.41 | −74.59 | −258.00 | −481.69 | no |

Modes that are imaginary or under 0.1 THz are left out of the sums, and take their entropy with them. So the fit uses the longest run of volumes round the static one in which a real lowest mode keeps a third of its frequency, the share that is left out changes by under 0.05%, the cell relaxed, and the results lie on smooth curves.

The static energy is fitted by a third-order Birch–Murnaghan curve, which gives the calculated pressures within 0.01 GPa, and the phonons' free energy by a parabola, which misses it at 300 K by at most 0.014 meV per atom. Their sum F is least at the equilibrium volume. There B = V·∂²F/∂V², α = (∂s/∂V)/B with s the entropy, and Cp = Cv + T·V·B·α².

| T (K) | Volume (Å³/atom) | B (GPa) | α volume (10⁻⁶/K) | The same to first order | Cp (J/(K mol of atoms)) |
| --- | --- | --- | --- | --- | --- |
| 0 | 32.4919 | 25.7 | 0.0 | 0.0 | 0.000 |
| 50 | 32.5221 | 25.4 | 42.4 | 40.3 | 14.040 |
| 75 | 32.5627 | 25.1 | 54.9 | 51.9 | 18.386 |
| 100 | 32.6101 | 24.8 | 61.7 | 57.9 | 20.780 |
| 125 | 32.6623 | 24.5 | 66.1 | 61.2 | 22.198 |
| 150 | 32.7180 | 24.1 | 69.1 | 63.1 | 23.101 |
| 200 | 32.8348 | 23.5 | 73.6 | 65.3 | 24.164 |
| 250 | 32.9586 | 22.9 | 77.1 | 66.3 | 24.783 |
| 300 | 33.0885 | 22.2 | 80.3 | 66.9 | 25.217 |
| 350 | 33.2245 | 21.5 | 83.6 | 67.3 | 25.569 |
| 400 | 33.3661 | 20.8 | 86.9 | 67.5 | 25.883 |
| 450 | 33.5146 | 20.1 | 90.5 | 67.7 | 26.185 |
| 500 | 33.6699 | 19.4 | 94.3 | 67.8 | 26.491 |

By 600 K the least free energy has left the volumes in the fit, and no value is given.

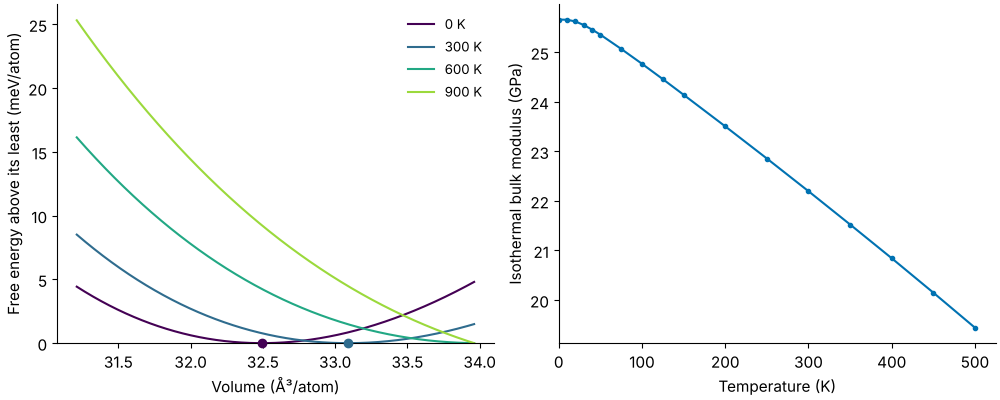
The fitted quasi-harmonic free energy of S272 against volume, each curve measured from its own lowest value, with a dot on each minimum that lies inside the range (left). The bulk modulus is the curvature at the minimum (right).

#### Error bars

The first-order calculation was repeated with a supercell of 144 atoms, a mesh of 8×8×2 and strains of ±1.0%. Its lowest mode is 0.18 THz. At 300 K the two runs give the following.

| Run | α along a (10⁻⁶/K) | along b | along c | α volume | γ = αBV/Cv | Static B (GPa) | Cp (J/(K mol of atoms)) | Entropy (J/(K mol of atoms)) |
| --- | --- | --- | --- | --- | --- | --- | --- | --- |
| Main | 26.01 | 28.44 | 12.78 | 66.92 | 1.40 | 26.11 | 25.05 | 46.98 |
| Repeated | 25.47 | 28.53 | 13.48 | 67.34 | 1.41 | 26.12 | 25.05 | 47.04 |

The fit over volume was repeated without an outer volume.

| Fit | B (GPa) | α volume (10⁻⁶/K) |
| --- | --- | --- |
| All volumes | 22.20 | 80.32 |
| Without the smallest | 22.11 | 80.64 |
| Without the largest | 22.30 | 80.03 |

| Value | Source | Arithmetic | Change |
| --- | --- | --- | --- |
| Volume expansion, first order (10⁻⁶/K) | supercell, mesh and strain | 67.34 − 66.92 | 0.42 |
| Volume expansion, first order (10⁻⁶/K) | the two theories | 80.32 − 66.92 | 13.40 |
| Volume expansion, quasi-harmonic over volume (10⁻⁶/K) | the two theories | 66.92 − 80.32 | −13.40 |
| Volume expansion, quasi-harmonic over volume (10⁻⁶/K) | the fit's range | 80.64 − 80.32 | 0.32 |
| Grüneisen parameter, αBV/Cv | supercell, mesh and strain | 1.41 − 1.40 | 0.01 |
| Grüneisen parameter, αBV/Cv | the two theories | 13.40 × 0.0209, which is BV/Cv in 10⁶ K | 0.28 |
| Cp (J/(K mol of atoms)) | supercell, mesh and strain | 25.05 − 25.05 | 0.00 |
| Cp (J/(K mol of atoms)) | the expansion's bar | 2 × 13.41/66.92 × 0.72, which is Cp − Cv | 0.29 |
| Vibrational entropy (J/(K mol of atoms)) | supercell, mesh and strain | 47.04 − 46.98 | 0.06 |
| Static bulk modulus (GPa) | supercell, mesh and strain | 26.12 − 26.11 | 0.01 |
| Bulk modulus, quasi-harmonic over volume (GPa) | the fit's range | 22.30 − 22.20 | 0.10 |

A value's bar is the root of the sum of the squares of its changes, and at least one in the last place that is printed.

### The polymorph's values

| At 300 K | Value | Error bar | The bar covers |
| --- | --- | --- | --- |
| Volume expansion, first order (10⁻⁶/K) | 66.9 | ±13.4 | supercell, mesh and strain; the two theories |
| Volume expansion, quasi-harmonic over volume (10⁻⁶/K) | 80.3 | ±13.4 | the two theories; the fit's range |
| Grüneisen parameter, αBV/Cv | 1.40 | ±0.28 | supercell, mesh and strain; the two theories |
| Cp (J/(K mol of atoms)) | 25.05 | ±0.29 | supercell, mesh and strain; the expansion's bar |
| Vibrational entropy (J/(K mol of atoms)) | 46.98 | ±0.06 | supercell, mesh and strain |
| Static bulk modulus (GPa) | 26.1 | ±0.1 | supercell, mesh and strain |
| Bulk modulus, quasi-harmonic over volume (GPa) | 22.2 | ±0.1 | the fit's range |
| Cp (J/(g K)) | 0.270 | ±0.003 | supercell, mesh and strain; the expansion's bar |
| Debye temperature of the hot limit, from the mean square frequency (K) | 214 | not calculated | nothing |

The linear expansion of S272 at 300 K, to first order and in 10⁻⁶/K, is:

| Run | Along a | Along b | Along c | Least principal value | Middle | Greatest |
| --- | --- | --- | --- | --- | --- | --- |
| Main | 26.0 | 28.4 | 12.8 | 12.0 | 23.5 | 31.4 |
| Repeated with other settings | 25.5 | 28.5 | 13.5 | 12.6 | 23.3 | 31.4 |

As a test, six supercells were drawn from the harmonic phonons' own distribution of displacements, with zero-point motion. This is the rms force that the harmonic constants miss in them, as a share of the whole, at the first of 100, 300 and 600 K where it passes 40%. A large share need not shift an element's mean frequency much.

| T (K) | All atoms of S272 | Zn | Br | Ba | Eu |
| --- | --- | --- | --- | --- | --- |
| 300 | 34% | 31% | 32% | 31% | 47% |
| 600 | 45% | 41% | 44% | 47% | 53% |

No bar covers anharmonicity beyond the quasi-harmonic level or the functional's error. The potential has no spins, so magnetic order, its heat capacity and its coupling to the lattice are left out. In S272 45% of the rms force at 600 K isn't harmonic, so its values at that temperature and above are rough. For Eu in S272 47% of the rms force isn't harmonic at 300 K, so that element's motion is rough from there. No separate long-range electric term is added to the phonons, so the splitting of longitudinal from transverse optical modes is missing at Γ and rough near it. Values above room temperature assume that the phase survives.

## Thermal conductivity of the lattice of polymorph S272

The phonons here are calculated in the learned interatomic potential that was used for the structure search.

Phonons carry heat in two ways. Each mode travels as a particle until it is scattered, which gives κ = Σ c·v·v·τ/V from its heat capacity c, group velocity v and lifetime τ. Where branches lie closer together than their widths, heat also passes between them like a wave. That second part, the coherence, comes from the terms of the Green–Kubo formula that join two different branches at one wave vector, each weighted by a Lorentzian of their difference in frequency with the sum of their widths. It is negligible in simple crystals, but its share grows with temperature, and it can dominate in large or soft cells. Both need the modes' widths, and so the cubic part of the energy.

### Polymorph S272

The structure (36 atoms in the primitive cell) is at rest in the potential, and its harmonic constants come from a supercell of 288 atoms.

#### How anharmonic it is

Six supercells were drawn at each temperature from the harmonic phonons' own distribution of displacements, with zero-point motion and without modes under 0.3 THz. The measure is the rms of the force that the harmonic constants miss, over the rms of the whole force. Perturbation theory is taken here to be rough where that passes 0.4.

| T (K) | All atoms | Zn | Br | Ba | Eu |
| --- | --- | --- | --- | --- | --- |
| 100 | 0.204 | 0.221 | 0.194 | 0.189 | 0.240 |
| 300 | 0.337 | 0.308 | 0.322 | 0.312 | 0.466 |
| 600 | 0.453 | 0.407 | 0.443 | 0.472 | 0.525 |

#### Third-order force constants

Each atom of the primitive cell was moved by ±0.03 Å along each axis, together with each atom within 6.96 Å of it, in a supercell of 144 atoms. That took 57,384 supercells. From the force F on a third atom, Φ = −[F(+,+) − F(+,−) − F(−,+) + F(−,−)]/(4h²), where h is the step. The constants were kept for the 36,474 ordered sets of three atoms, the first in the primitive cell, that all lie within that range of one another. They should not depend on the order of the three, and averaging over the orders changed them by 1.75%. They should also sum to zero over any one atom, since moving the whole crystal costs nothing. The cut-off breaks that rule slightly, and restoring it changed them by 0.84%.

#### Widths

A mode decays into two others, or merges with one, at a rate given by the golden rule, and its width is that rate over 2π. The sum runs over a mesh of 147 wave vectors, of which 74 are distinct, with tetrahedra for the conservation of energy. Natural isotopes add a width that doesn't depend on temperature. Widths here are full widths in THz, and a lifetime is τ = 1/(2π × width). These are the optical modes at Γ. The rule fails for a mode that is wider than its frequency, and overstates the isotopes' width in a flat branch. No separate long-range electric term is added to the phonons, so the splitting of longitudinal from transverse optical modes is missing at Γ and rough near it.

| Mode | THz | Width at 100 K | 300 K | 600 K | From isotopes | Lifetime at 300 K (ps) |
| --- | --- | --- | --- | --- | --- | --- |
| 4 | 0.48 | 0.0060 | 0.0197 | 0.0397 | 0.0000 | 8.10 |
| 5 | 0.59 | 0.0075 | 0.0244 | 0.0493 | 0.0000 | 6.51 |
| 6 | 0.62 | 0.0138 | 0.0448 | 0.0903 | 0.0000 | 3.55 |
| 7 | 0.66 | 0.0132 | 0.0429 | 0.0865 | 0.0000 | 3.71 |
| 8 | 0.90 | 0.0153 | 0.0499 | 0.1006 | 0.0000 | 3.19 |
| 9 | 1.08 | 0.0177 | 0.0575 | 0.1158 | 0.0001 | 2.77 |
| 10 | 1.10 | 0.0192 | 0.0622 | 0.1253 | 0.0001 | 2.56 |
| 11 | 1.19 | 0.0285 | 0.0926 | 0.1865 | 0.0002 | 1.72 |
| 12 | 1.23 | 0.0284 | 0.0923 | 0.1859 | 0.0002 | 1.72 |
| 13 | 1.31 | 0.0298 | 0.0966 | 0.1946 | 0.0002 | 1.64 |
| 14 | 1.35 | 0.0210 | 0.0680 | 0.1371 | 0.0002 | 2.33 |
| 15 | 1.37 | 0.0431 | 0.1398 | 0.2818 | 0.0002 | 1.14 |
| 16 | 1.43 | 0.0392 | 0.1275 | 0.2571 | 0.0002 | 1.25 |
| 17 | 1.45 | 0.0199 | 0.0645 | 0.1301 | 0.0002 | 2.46 |
| 18 | 1.49 | 0.0295 | 0.0953 | 0.1920 | 0.0001 | 1.67 |
| 19 | 1.52 | 0.0223 | 0.0722 | 0.1455 | 0.0001 | 2.20 |
| 20 | 1.55 | 0.0231 | 0.0752 | 0.1515 | 0.0001 | 2.11 |
| 21 | 1.58 | 0.0190 | 0.0616 | 0.1241 | 0.0002 | 2.58 |
| 22 | 1.59 | 0.0228 | 0.0733 | 0.1475 | 0.0002 | 2.17 |
| 23 | 1.64 | 0.0231 | 0.0747 | 0.1505 | 0.0002 | 2.13 |
| 24 | 1.67 | 0.0257 | 0.0828 | 0.1668 | 0.0001 | 1.92 |
| 25 | 1.69 | 0.0288 | 0.0922 | 0.1857 | 0.0002 | 1.72 |
| 26 | 1.71 | 0.0298 | 0.0952 | 0.1915 | 0.0003 | 1.67 |
| 27 | 1.72 | 0.0215 | 0.0699 | 0.1409 | 0.0002 | 2.27 |
| 28 | 1.75 | 0.0242 | 0.0784 | 0.1579 | 0.0003 | 2.02 |
| 29 | 1.79 | 0.0291 | 0.0938 | 0.1890 | 0.0003 | 1.69 |
| 30 | 1.81 | 0.0366 | 0.1188 | 0.2395 | 0.0002 | 1.34 |
| 31 | 1.84 | 0.0336 | 0.1084 | 0.2183 | 0.0003 | 1.46 |
| 32 | 1.85 | 0.0248 | 0.0796 | 0.1602 | 0.0003 | 1.99 |
| 33 | 1.89 | 0.0287 | 0.0916 | 0.1843 | 0.0003 | 1.73 |
| 34 | 1.92 | 0.0405 | 0.1309 | 0.2637 | 0.0003 | 1.21 |
| 35 | 1.95 | 0.0393 | 0.1251 | 0.2517 | 0.0003 | 1.27 |
| 36 | 1.98 | 0.0236 | 0.0759 | 0.1528 | 0.0002 | 2.09 |
| 37 | 2.02 | 0.0287 | 0.0911 | 0.1832 | 0.0003 | 1.74 |
| 38 | 2.08 | 0.0294 | 0.0933 | 0.1875 | 0.0003 | 1.70 |
| 39 | 2.10 | 0.0373 | 0.1178 | 0.2368 | 0.0004 | 1.35 |
| 40 | 2.11 | 0.0336 | 0.1070 | 0.2152 | 0.0003 | 1.48 |
| 41 | 2.13 | 0.0370 | 0.1190 | 0.2397 | 0.0003 | 1.33 |
| 42 | 2.18 | 0.0329 | 0.1042 | 0.2095 | 0.0004 | 1.52 |
| 43 | 2.19 | 0.0348 | 0.1094 | 0.2198 | 0.0004 | 1.45 |
| 44 | 2.22 | 0.0287 | 0.0902 | 0.1812 | 0.0004 | 1.76 |
| 45 | 2.26 | 0.0337 | 0.1045 | 0.2097 | 0.0003 | 1.52 |
| 46 | 2.28 | 0.0305 | 0.0959 | 0.1928 | 0.0003 | 1.65 |
| 47 | 2.32 | 0.0326 | 0.1021 | 0.2050 | 0.0004 | 1.55 |
| 48 | 2.37 | 0.0310 | 0.0974 | 0.1958 | 0.0004 | 1.63 |
| 49 | 2.40 | 0.0307 | 0.0966 | 0.1942 | 0.0004 | 1.64 |
| 50 | 2.45 | 0.0368 | 0.1131 | 0.2269 | 0.0004 | 1.40 |
| 51 | 2.52 | 0.0317 | 0.0975 | 0.1955 | 0.0005 | 1.62 |
| 52 | 2.58 | 0.0421 | 0.1300 | 0.2609 | 0.0005 | 1.22 |
| 53 | 2.62 | 0.0357 | 0.1087 | 0.2178 | 0.0004 | 1.46 |
| 54 | 2.65 | 0.0414 | 0.1257 | 0.2519 | 0.0007 | 1.26 |
| 55 | 2.68 | 0.0391 | 0.1196 | 0.2398 | 0.0006 | 1.32 |
| 56 | 2.75 | 0.0448 | 0.1359 | 0.2722 | 0.0007 | 1.17 |
| 57 | 2.82 | 0.0468 | 0.1406 | 0.2813 | 0.0010 | 1.12 |
| 58 | 2.84 | 0.0361 | 0.1097 | 0.2199 | 0.0006 | 1.44 |
| 59 | 2.89 | 0.0557 | 0.1662 | 0.3324 | 0.0008 | 0.953 |
| 60 | 2.93 | 0.0360 | 0.1087 | 0.2175 | 0.0008 | 1.45 |
| 61 | 3.01 | 0.0469 | 0.1397 | 0.2793 | 0.0010 | 1.13 |
| 62 | 3.02 | 0.0529 | 0.1575 | 0.3150 | 0.0009 | 1.00 |
| 63 | 3.09 | 0.0478 | 0.1421 | 0.2842 | 0.0009 | 1.11 |
| 64 | 3.13 | 0.0539 | 0.1593 | 0.3181 | 0.0013 | 0.991 |
| 65 | 3.16 | 0.0415 | 0.1232 | 0.2463 | 0.0014 | 1.28 |
| 66 | 3.21 | 0.0429 | 0.1290 | 0.2583 | 0.0010 | 1.22 |
| 67 | 3.27 | 0.0507 | 0.1502 | 0.3001 | 0.0009 | 1.05 |
| 68 | 3.31 | 0.0539 | 0.1585 | 0.3166 | 0.0012 | 0.996 |
| 69 | 3.35 | 0.0464 | 0.1361 | 0.2717 | 0.0013 | 1.16 |
| 70 | 3.35 | 0.0504 | 0.1474 | 0.2942 | 0.0014 | 1.07 |
| 71 | 3.39 | 0.0493 | 0.1449 | 0.2894 | 0.0017 | 1.09 |
| 72 | 3.45 | 0.0437 | 0.1290 | 0.2577 | 0.0010 | 1.22 |
| 73 | 3.48 | 0.0547 | 0.1605 | 0.3206 | 0.0019 | 0.980 |
| 74 | 3.54 | 0.0496 | 0.1451 | 0.2896 | 0.0017 | 1.08 |
| 75 | 3.56 | 0.0566 | 0.1647 | 0.3285 | 0.0017 | 0.956 |
| 76 | 3.58 | 0.0728 | 0.2098 | 0.4181 | 0.0016 | 0.753 |
| 77 | 3.60 | 0.0608 | 0.1765 | 0.3519 | 0.0016 | 0.894 |
| 78 | 3.61 | 0.0532 | 0.1557 | 0.3109 | 0.0026 | 1.01 |
| 79 | 3.67 | 0.0551 | 0.1638 | 0.3276 | 0.0039 | 0.949 |
| 80 | 3.70 | 0.0512 | 0.1491 | 0.2975 | 0.0017 | 1.06 |
| 81 | 3.71 | 0.0551 | 0.1617 | 0.3229 | 0.0016 | 0.974 |
| 82 | 3.73 | 0.0615 | 0.1773 | 0.3533 | 0.0037 | 0.879 |
| 83 | 3.77 | 0.0624 | 0.1801 | 0.3589 | 0.0018 | 0.875 |
| 84 | 3.80 | 0.0540 | 0.1584 | 0.3162 | 0.0023 | 0.990 |
| 85 | 3.85 | 0.0635 | 0.1825 | 0.3635 | 0.0041 | 0.853 |
| 86 | 3.89 | 0.0445 | 0.1273 | 0.2534 | 0.0038 | 1.21 |
| 87 | 3.91 | 0.0458 | 0.1323 | 0.2636 | 0.0029 | 1.18 |
| 88 | 3.95 | 0.0477 | 0.1369 | 0.2726 | 0.0034 | 1.13 |
| 89 | 4.02 | 0.0632 | 0.1804 | 0.3590 | 0.0053 | 0.857 |
| 90 | 4.04 | 0.0394 | 0.1120 | 0.2228 | 0.0081 | 1.33 |
| 91 | 4.11 | 0.0652 | 0.1858 | 0.3699 | 0.0118 | 0.805 |
| 92 | 4.42 | 0.1010 | 0.2834 | 0.5630 | 0.0000 | 0.562 |
| 93 | 5.46 | 0.0516 | 0.1470 | 0.2926 | 0.0120 | 1.00 |
| 94 | 5.46 | 0.0449 | 0.1273 | 0.2534 | 0.0024 | 1.23 |
| 95 | 5.49 | 0.0509 | 0.1443 | 0.2871 | 0.0066 | 1.05 |
| 96 | 5.54 | 0.0567 | 0.1584 | 0.3146 | 0.0008 | 1.00 |
| 97 | 5.89 | 0.0458 | 0.1385 | 0.2775 | 0.0000 | 1.15 |
| 98 | 5.97 | 0.0309 | 0.0870 | 0.1729 | 0.0002 | 1.83 |
| 99 | 6.00 | 0.0270 | 0.0773 | 0.1540 | 0.0168 | 1.69 |
| 100 | 6.04 | 0.0348 | 0.1005 | 0.2004 | 0.0153 | 1.37 |
| 101 | 6.47 | 0.0311 | 0.0840 | 0.1662 | 0.1516 | 0.675 |
| 102 | 6.63 | 0.0273 | 0.0728 | 0.1438 | 0.0609 | 1.19 |
| 103 | 6.67 | 0.0255 | 0.0683 | 0.1350 | 0.0531 | 1.31 |
| 104 | 6.84 | 0.0223 | 0.0597 | 0.1178 | 0.0971 | 1.02 |
| 105 | 6.85 | 0.0306 | 0.0819 | 0.1618 | 0.0063 | 1.80 |
| 106 | 6.87 | 0.0294 | 0.0786 | 0.1553 | 0.0208 | 1.60 |
| 107 | 7.02 | 0.0425 | 0.1118 | 0.2206 | 0.0416 | 1.04 |
| 108 | 7.40 | 0.0638 | 0.1682 | 0.3317 | 0.0000 | 0.946 |

Over the whole mesh at 300 K, with the branches numbered by frequency and the means weighted by heat capacity:

| Branch | Mean THz | Heat capacity (kJ/(m³ K)) | Mean speed (km/s) | Mean width (THz) | Particle conductivity (mW/(m K)) |
| --- | --- | --- | --- | --- | --- |
| 1 | 0.66 | 11.8 | 1.105 | 0.0308 | 42.9 |
| 2 | 0.74 | 11.8 | 0.974 | 0.0304 | 46.2 |
| 3 | 0.81 | 11.8 | 0.850 | 0.0359 | 21.5 |
| 4 | 0.87 | 11.8 | 0.814 | 0.0364 | 25.4 |
| 5 | 0.95 | 11.8 | 0.726 | 0.0448 | 26.3 |
| 6 | 1.02 | 11.8 | 0.591 | 0.0483 | 8.7 |
| 7 | 1.06 | 11.8 | 0.548 | 0.0476 | 6.8 |
| 8 | 1.11 | 11.8 | 0.492 | 0.0511 | 4.5 |
| 9 | 1.16 | 11.8 | 0.434 | 0.0511 | 4.1 |
| 10 | 1.19 | 11.8 | 0.342 | 0.0540 | 1.9 |
| 11 | 1.24 | 11.8 | 0.293 | 0.0564 | 1.2 |
| 12 | 1.27 | 11.8 | 0.254 | 0.0588 | 0.9 |
| 13 | 1.30 | 11.8 | 0.301 | 0.0626 | 1.1 |
| 14 | 1.33 | 11.8 | 0.256 | 0.0646 | 0.8 |
| 15 | 1.37 | 11.8 | 0.265 | 0.0683 | 0.8 |
| 16 | 1.40 | 11.8 | 0.227 | 0.0727 | 0.6 |
| 17 | 1.43 | 11.8 | 0.254 | 0.0696 | 0.8 |
| 18 | 1.46 | 11.8 | 0.241 | 0.0694 | 0.7 |
| 19 | 1.50 | 11.8 | 0.244 | 0.0691 | 0.6 |
| 20 | 1.54 | 11.8 | 0.211 | 0.0702 | 0.5 |
| 21 | 1.57 | 11.8 | 0.232 | 0.0711 | 0.6 |
| 22 | 1.60 | 11.8 | 0.212 | 0.0716 | 0.5 |
| 23 | 1.63 | 11.8 | 0.216 | 0.0707 | 0.5 |
| 24 | 1.67 | 11.8 | 0.211 | 0.0708 | 0.5 |
| 25 | 1.70 | 11.8 | 0.245 | 0.0718 | 0.6 |
| 26 | 1.73 | 11.8 | 0.234 | 0.0732 | 0.6 |
| 27 | 1.76 | 11.8 | 0.243 | 0.0742 | 0.7 |
| 28 | 1.80 | 11.8 | 0.269 | 0.0788 | 0.7 |
| 29 | 1.84 | 11.8 | 0.269 | 0.0830 | 0.7 |
| 30 | 1.88 | 11.8 | 0.301 | 0.0851 | 0.8 |
| 31 | 1.91 | 11.8 | 0.261 | 0.0892 | 0.6 |
| 32 | 1.94 | 11.8 | 0.286 | 0.0906 | 0.7 |
| 33 | 2.00 | 11.8 | 0.341 | 0.0975 | 0.9 |
| 34 | 2.04 | 11.8 | 0.339 | 0.1014 | 0.9 |
| 35 | 2.08 | 11.7 | 0.323 | 0.1021 | 0.7 |
| 36 | 2.11 | 11.7 | 0.306 | 0.1058 | 0.7 |
| 37 | 2.15 | 11.7 | 0.328 | 0.1085 | 0.7 |
| 38 | 2.19 | 11.7 | 0.335 | 0.1144 | 0.7 |
| 39 | 2.22 | 11.7 | 0.361 | 0.1187 | 0.8 |
| 40 | 2.26 | 11.7 | 0.347 | 0.1200 | 0.7 |
| 41 | 2.30 | 11.7 | 0.422 | 0.1227 | 1.1 |
| 42 | 2.33 | 11.7 | 0.411 | 0.1262 | 1.0 |
| 43 | 2.36 | 11.7 | 0.399 | 0.1234 | 0.9 |
| 44 | 2.40 | 11.7 | 0.389 | 0.1170 | 1.0 |
| 45 | 2.44 | 11.7 | 0.401 | 0.1156 | 1.0 |
| 46 | 2.47 | 11.7 | 0.400 | 0.1158 | 1.0 |
| 47 | 2.50 | 11.7 | 0.418 | 0.1183 | 1.1 |
| 48 | 2.54 | 11.7 | 0.415 | 0.1184 | 1.1 |
| 49 | 2.56 | 11.7 | 0.390 | 0.1178 | 1.0 |
| 50 | 2.60 | 11.7 | 0.372 | 0.1175 | 0.9 |
| 51 | 2.63 | 11.7 | 0.375 | 0.1181 | 0.9 |
| 52 | 2.66 | 11.7 | 0.314 | 0.1229 | 0.6 |
| 53 | 2.70 | 11.7 | 0.284 | 0.1232 | 0.5 |
| 54 | 2.73 | 11.7 | 0.300 | 0.1241 | 0.5 |
| 55 | 2.76 | 11.7 | 0.254 | 0.1235 | 0.4 |
| 56 | 2.79 | 11.7 | 0.243 | 0.1256 | 0.3 |
| 57 | 2.83 | 11.7 | 0.262 | 0.1290 | 0.4 |
| 58 | 2.86 | 11.7 | 0.273 | 0.1269 | 0.4 |
| 59 | 2.89 | 11.6 | 0.266 | 0.1321 | 0.4 |
| 60 | 2.93 | 11.6 | 0.245 | 0.1291 | 0.4 |
| 61 | 2.97 | 11.6 | 0.247 | 0.1325 | 0.4 |
| 62 | 3.00 | 11.6 | 0.235 | 0.1327 | 0.3 |
| 63 | 3.04 | 11.6 | 0.248 | 0.1350 | 0.3 |
| 64 | 3.08 | 11.6 | 0.230 | 0.1349 | 0.3 |
| 65 | 3.11 | 11.6 | 0.192 | 0.1318 | 0.2 |
| 66 | 3.14 | 11.6 | 0.235 | 0.1350 | 0.3 |
| 67 | 3.18 | 11.6 | 0.194 | 0.1355 | 0.2 |
| 68 | 3.21 | 11.6 | 0.242 | 0.1377 | 0.3 |
| 69 | 3.26 | 11.6 | 0.249 | 0.1390 | 0.3 |
| 70 | 3.29 | 11.6 | 0.220 | 0.1399 | 0.3 |
| 71 | 3.33 | 11.6 | 0.220 | 0.1422 | 0.2 |
| 72 | 3.37 | 11.6 | 0.240 | 0.1462 | 0.3 |
| 73 | 3.40 | 11.6 | 0.248 | 0.1538 | 0.3 |
| 74 | 3.44 | 11.6 | 0.265 | 0.1507 | 0.3 |
| 75 | 3.47 | 11.6 | 0.275 | 0.1514 | 0.3 |
| 76 | 3.50 | 11.6 | 0.272 | 0.1560 | 0.3 |
| 77 | 3.54 | 11.5 | 0.242 | 0.1537 | 0.3 |
| 78 | 3.57 | 11.5 | 0.249 | 0.1567 | 0.3 |
| 79 | 3.59 | 11.5 | 0.250 | 0.1582 | 0.3 |
| 80 | 3.63 | 11.5 | 0.257 | 0.1567 | 0.3 |
| 81 | 3.66 | 11.5 | 0.250 | 0.1545 | 0.3 |
| 82 | 3.69 | 11.5 | 0.240 | 0.1659 | 0.3 |
| 83 | 3.73 | 11.5 | 0.234 | 0.1663 | 0.3 |
| 84 | 3.76 | 11.5 | 0.217 | 0.1675 | 0.2 |
| 85 | 3.81 | 11.5 | 0.288 | 0.1767 | 0.3 |
| 86 | 3.85 | 11.5 | 0.272 | 0.1741 | 0.4 |
| 87 | 3.89 | 11.5 | 0.284 | 0.1637 | 0.4 |
| 88 | 3.93 | 11.5 | 0.327 | 0.1688 | 0.5 |
| 89 | 3.98 | 11.5 | 0.347 | 0.1782 | 0.5 |
| 90 | 4.04 | 11.5 | 0.399 | 0.1712 | 0.7 |
| 91 | 4.12 | 11.4 | 0.382 | 0.1841 | 0.6 |
| 92 | 4.20 | 11.4 | 0.489 | 0.2036 | 0.9 |
| 93 | 5.42 | 11.1 | 0.064 | 0.1607 | 0.0 |
| 94 | 5.43 | 11.1 | 0.063 | 0.1590 | 0.0 |
| 95 | 5.46 | 11.1 | 0.093 | 0.1590 | 0.0 |
| 96 | 5.51 | 11.1 | 0.075 | 0.1824 | 0.0 |
| 97 | 6.01 | 11.0 | 0.240 | 0.1542 | 0.3 |
| 98 | 6.06 | 11.0 | 0.201 | 0.1374 | 0.2 |
| 99 | 6.13 | 11.0 | 0.222 | 0.1296 | 0.3 |
| 100 | 6.23 | 10.9 | 0.476 | 0.1033 | 1.5 |
| 101 | 6.51 | 10.8 | 0.186 | 0.1423 | 0.2 |
| 102 | 6.63 | 10.8 | 0.114 | 0.1865 | 0.0 |
| 103 | 6.68 | 10.8 | 0.217 | 0.1237 | 0.3 |
| 104 | 6.80 | 10.8 | 0.169 | 0.1400 | 0.2 |
| 105 | 6.90 | 10.7 | 0.255 | 0.1175 | 0.4 |
| 106 | 6.96 | 10.7 | 0.216 | 0.1616 | 0.3 |
| 107 | 7.02 | 10.7 | 0.328 | 0.1496 | 0.6 |
| 108 | 7.13 | 10.7 | 0.441 | 0.1330 | 1.1 |

The heat capacity comes to 1.25 MJ/(m³ K), and the last column to 0.241 W/(m K). The mean mode moves at 0.31 km/s and has a width of 0.12 THz, against a mean spacing between branches of 7.37/108 = 0.068 THz. Weighted by the particle conductivity, the median speed is 1.26 km/s, the median lifetime 6.3 ps and the median mean free path 8.7 nm.

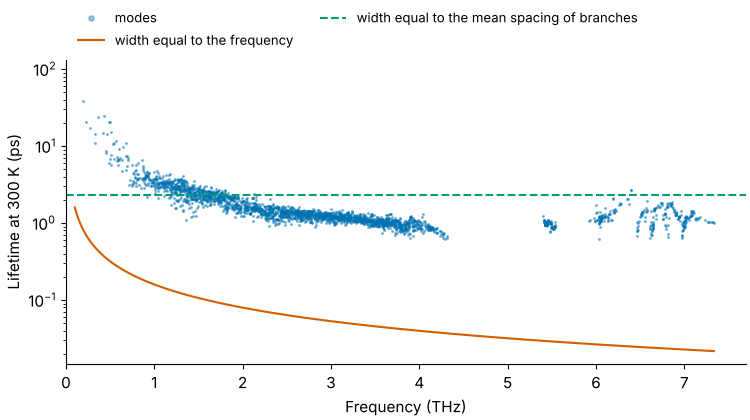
The lifetimes at 300 K of 2,500 modes of S272, picked at random from the mesh's distinct wave vectors. Modes below the dashed line overlap their neighbours, as do some above it where branches crowd. Below the solid line a mode would hardly oscillate, and none of those drawn lies there.

#### The conductivity

Conductivities are in W/(m K). x, y and z are the Cartesian axes in which the conventional cell's unit vectors are a = (1.000, 0.000, 0.000), b = (0.005, 1.000, 0.000), c = (0.094, 0.164, 0.982).

| T (K) | xx | yy | zz | yz | xz | xy | Mean as particles | Mean between branches | Mean in total | Width ÷ frequency, capped at 100%, mean by heat capacity |
| --- | --- | --- | --- | --- | --- | --- | --- | --- | --- | --- |
| 50 | 2.203 | 1.948 | 1.227 | 0.153 | −0.132 | 0.158 | 1.709 | 0.083 | 1.793 | 0.7% |
| 100 | 1.086 | 0.986 | 0.643 | 0.074 | −0.057 | 0.071 | 0.745 | 0.160 | 0.905 | 1.4% |
| 150 | 0.796 | 0.734 | 0.503 | 0.055 | −0.039 | 0.050 | 0.486 | 0.191 | 0.677 | 2.1% |
| 200 | 0.657 | 0.612 | 0.438 | 0.045 | −0.030 | 0.040 | 0.363 | 0.207 | 0.569 | 2.8% |
| 300 | 0.519 | 0.490 | 0.374 | 0.036 | −0.022 | 0.030 | 0.241 | 0.219 | 0.461 | 4.1% |
| 400 | 0.447 | 0.427 | 0.340 | 0.031 | −0.018 | 0.025 | 0.181 | 0.224 | 0.405 | 5.5% |
| 500 | 0.403 | 0.387 | 0.319 | 0.027 | −0.015 | 0.022 | 0.145 | 0.225 | 0.370 | 6.9% |
| 600 | 0.373 | 0.360 | 0.304 | 0.025 | −0.013 | 0.019 | 0.121 | 0.225 | 0.345 | 8.2% |
| 750 | 0.341 | 0.330 | 0.288 | 0.022 | −0.011 | 0.017 | 0.097 | 0.223 | 0.320 | 10.3% |
| 900 | 0.319 | 0.310 | 0.275 | 0.020 | −0.010 | 0.015 | 0.081 | 0.220 | 0.301 | 12.3% |

At 300 K the principal values are 0.358, 0.487 and 0.537, and the terms between branches give 48% of the mean. From 300 to 600 K the mean goes as T to the power −0.42, where particles with a classical heat capacity would give −1. The value at 50 K hangs on few modes, and is the least sure.

With the heat capacity C, the mean conductivity gives the diffusivity κ/C, which sets how fast a change of temperature spreads, and the effusivity √(κC), which sets how much heat a surface takes up.

| T (K) | κ (W/(m K)) | C (MJ/(m³ K)) | Diffusivity (mm²/s) | Effusivity (W √s/(m² K)) |
| --- | --- | --- | --- | --- |
| 100 | 0.905 | 1.05 | 0.859 | 980 |
| 300 | 0.461 | 1.25 | 0.369 | 760 |
| 600 | 0.345 | 1.27 | 0.272 | 660 |

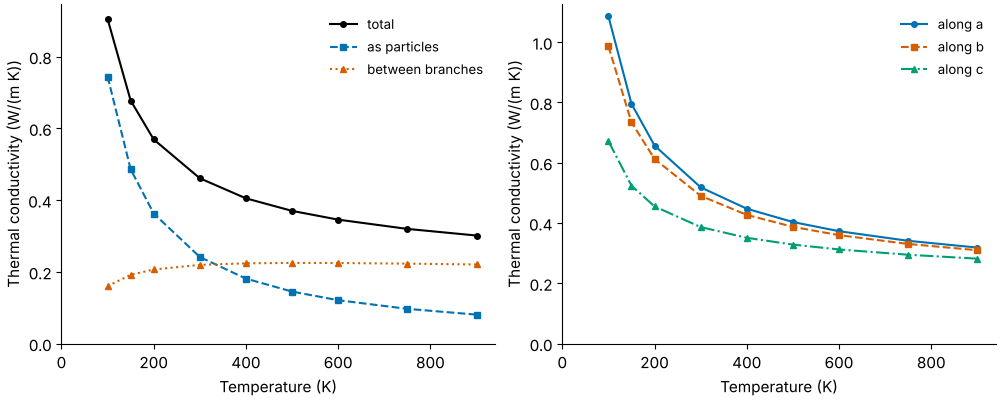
The lattice's thermal conductivity of S272, from the first run (on a mesh, with Lorentzian lines), as the mean over directions with its two parts (left), and in total along the conventional cell's axes (right).

#### Which phonons carry it

| Frequency (THz) | Particle conductivity at 300 K (mW/(m K)) |
| --- | --- |
| 0.00 to 0.37 | 28.1 |
| 0.37 to 0.74 | 100.1 |
| 0.74 to 1.11 | 54.5 |
| 1.11 to 1.48 | 12.5 |
| 1.48 to 1.85 | 6.3 |
| 1.85 to 2.22 | 7.3 |
| 2.22 to 2.59 | 10.0 |
| 2.59 to 2.96 | 5.6 |
| 2.96 to 3.33 | 3.1 |
| 3.33 to 3.70 | 3.6 |
| 3.70 to 4.07 | 3.2 |
| 4.07 to 4.44 | 1.5 |
| 4.44 to 4.81 | 0.0 |
| 4.81 to 5.18 | 0.0 |
| 5.18 to 5.55 | 0.1 |
| 5.55 to 5.92 | 0.0 |
| 5.92 to 6.29 | 2.0 |
| 6.29 to 6.66 | 0.6 |
| 6.66 to 7.03 | 1.3 |
| 7.03 to 7.40 | 1.4 |

| Mean free path up to (nm) | Share of the particle conductivity |
| --- | --- |
| 0.24 | 1.1% |
| 0.48 | 7.2% |
| 0.96 | 19.2% |
| 1.9 | 25.6% |
| 3.9 | 33.6% |
| 7.7 | 46.2% |
| 15 | 66.0% |
| 31 | 86.2% |

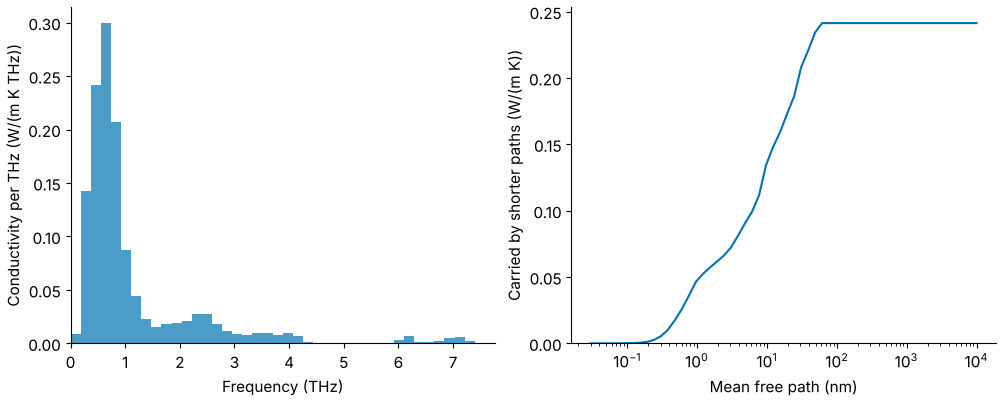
Which phonons of S272 carry the particle part of the conductivity at 300 K, by frequency (left) and accumulated over mean free path (right). Half of it comes from under 0.7 THz, and half from paths shorter than 8.7 nm.

Walls a distance L apart add a rate of about v/L to each mode. This is the mean conductivity with them, taking the terms between branches as unchanged, beside that of an isotopically pure crystal.

| T (K) | Large crystal | L = 10 nm | L = 30 nm | L = 100 nm | L = 1,000 nm | No isotopes |
| --- | --- | --- | --- | --- | --- | --- |
| 100 | 0.905 | 0.423 | 0.560 | 0.714 | 0.874 | 0.913 |
| 300 | 0.461 | 0.357 | 0.401 | 0.435 | 0.458 | 0.463 |
| 600 | 0.345 | 0.308 | 0.327 | 0.338 | 0.345 | 0.346 |

#### Convergence

At 300 K, as means over directions in W/(m K):

| Run | Wave vectors | Range of the constants (Å) | As particles | Between branches | Total |
| --- | --- | --- | --- | --- | --- |
| Main | 147 | 6.96 | 0.241 | 0.219 | 0.461 |
| Coarser mesh | 50 | 6.96 | 0.193 | 0.221 | 0.414 |
| Coarser mesh and shorter range | 50 | 5.71 | 0.191 | 0.221 | 0.413 |

The runs' differences give an error bar on the mean at 300 K. Where the finer mesh gives more, what a mesh misses is taken to go as its spacing.

| Source | Arithmetic | Change (W/(m K)) |
| --- | --- | --- |
| Mesh, carried on to an endless one | (0.461 − 0.414)/(∛(147/50) − 1) | 0.109 |
| Range of the constants | 0.413 − 0.414 | −0.001 |

The root of the sum of their squares is 0.109 W/(m K).

A finite mesh misses the longest sound waves, and relaxation times treat collisions that keep the crystal momentum as if they resisted the flow. Both tend to make the value too low, and leaving out four-phonon scattering and defects makes it too high.

### The polymorph's values

At 300 K the mean is 0.46 ± 0.11 W/(m K). That bar is the mean's alone, and covers the mesh and the range of the third-order constants, but those constants weren't tested against DFT for S272. It doesn't cover the harmonic supercell's size, four-phonon scattering, the shift of frequencies with temperature or defects, which may matter more.

At 300 K S272 conducts 0.519, 0.490 and 0.387 W/(m K) along its conventional axes a, b and c. Half of its particle part comes from mean free paths under 8.7 nm, and grains of 30 nm would bring the mean down to 0.401 W/(m K).

In S272 a coarser mesh changes the value at 300 K by −10%, so it isn't converged to better than that. The potential has no spins, so magnetic order, its heat capacity and its coupling to the lattice are left out. In S272 45% of the rms force at 600 K isn't harmonic, so its values at that temperature and above are rough. For Eu in S272 47% of the rms force isn't harmonic at 300 K, so that element's motion is rough from there. No separate long-range electric term is added to the phonons, so the splitting of longitudinal from transverse optical modes is missing at Γ and rough near it. The values are for a perfect crystal, and assume that the phase survives at each temperature.

The mesh misses the longest sound waves, which its part of the bar doesn't cover. In other structures that left the conductivity too low as a rule, most of all when cold.

## Powder patterns and thermal motion of polymorph S272

DFT here is VASP in r²SCAN+rVV10.

The phonons here are calculated in the learned interatomic potential that was used for the structure search.

A powder pattern is how a laboratory would recognise the phase. The lines' places follow from the cell by Bragg's law, λ = 2d sin θ, and their strengths from the structure factor F = Σ f·exp(−2π² g·U·g)·exp(2πi g·r), summed over the atoms. Here g is the reciprocal vector of length 1/d, r an atom's place, U its tensor of mean square displacements, and f its scattering strength. For X-rays f starts at the atomic number and falls with sin θ/λ, and for neutrons it's a fixed length, which doesn't grow with the atomic number. Both come from standard tables for neutral, natural atoms. The wavelength is set to λ = 1.5406 Å (copper Kα₁) throughout.

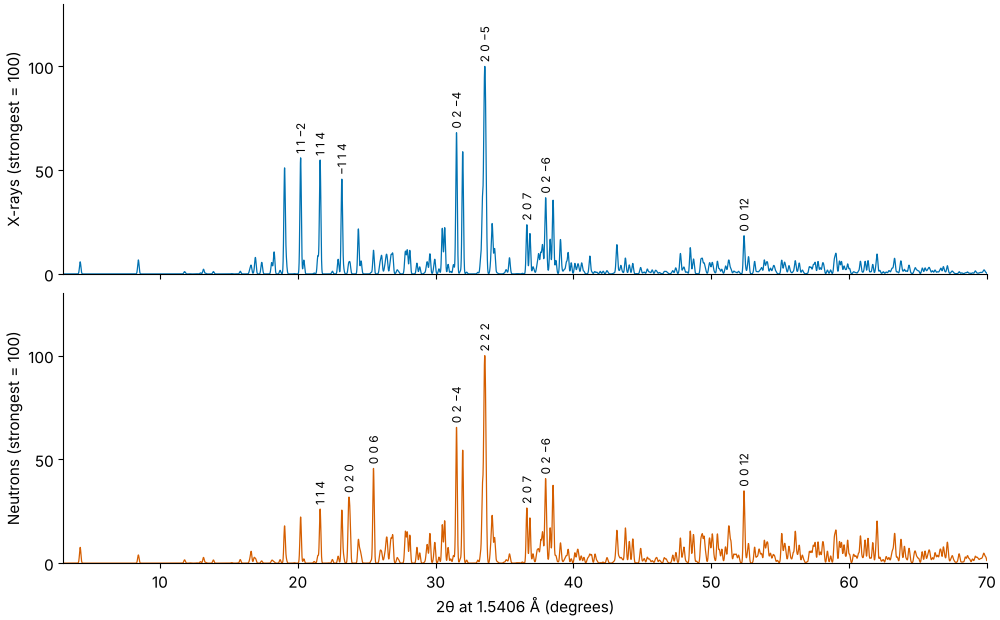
The calculated powder pattern of S272, for X-rays (top) and neutrons (bottom). Lines are given a full width of 0.12°, and some strong peaks are labelled, in the conventional cell of S272, by the reflection that adds the most at their top.

### Polymorph S272

DFT's static cell, in P1, has a = 7.444, b = 7.544 and c = 21.243 Å, with α = 80.6°, β = 84.5° and γ = 89.7°. The thermal strain comes from the learned potential's phonons in twelve strained cells. To first order it is the elastic compliance times Σ E·γ/V, where E is a mode's energy with its zero-point part, γ its Grüneisen tensor and V the volume. At 300 K that gives 0.81%, 0.88% and 0.42% along a, b and c. The cell then has a = 7.504, b = 7.610 and c = 21.331 Å, with α = 80.5°, β = 84.6° and γ = 89.8°, which is 2.1% larger in volume. The fractional coordinates are left as DFT's.

#### Thermal motion

An atom of mass m has U = Σ E·e·e*/(m·ω²), averaged over the mesh's wave vectors and summed over the branches, where E is a mode's energy with its zero-point part and e the atom's part of its eigenvector. These come from the learned potential's harmonic phonons, on a mesh of 10×10×4. A finite mesh misses a little of the longest waves' motion. At 300 K the distinct sites have the following, in Å², with B = 8π²U for the mean.

| Element and Wyckoff letter | x | y | z | Least U | Middle | Greatest | Mean U | B |
| --- | --- | --- | --- | --- | --- | --- | --- | --- |
| Zn a | 0.1428 | 0.2050 | 0.0357 | 0.0162 | 0.0217 | 0.0245 | 0.0208 | 1.64 |
| Zn a | 0.2181 | 0.3089 | 0.4649 | 0.0178 | 0.0205 | 0.0295 | 0.0226 | 1.78 |
| Zn a | 0.7833 | 0.7033 | 0.5306 | 0.0170 | 0.0208 | 0.0272 | 0.0217 | 1.71 |
| Zn a | 0.6565 | 0.8034 | 0.9744 | 0.0160 | 0.0220 | 0.0251 | 0.0211 | 1.66 |
| Br a | 0.9410 | 0.2251 | 0.2554 | 0.0184 | 0.0192 | 0.0233 | 0.0203 | 1.60 |
| Br a | 0.4533 | 0.2732 | 0.2510 | 0.0168 | 0.0188 | 0.0259 | 0.0205 | 1.62 |
| Br a | 0.9239 | 0.7329 | 0.2543 | 0.0159 | 0.0195 | 0.0232 | 0.0195 | 1.54 |
| Br a | 0.4334 | 0.7801 | 0.2549 | 0.0168 | 0.0187 | 0.0232 | 0.0196 | 1.55 |
| Br a | 0.0424 | 0.9062 | 0.0832 | 0.0170 | 0.0243 | 0.0363 | 0.0259 | 2.04 |
| Br a | 0.3348 | 0.6066 | 0.4247 | 0.0175 | 0.0227 | 0.0392 | 0.0265 | 2.09 |
| Br a | 0.5787 | 0.7609 | 0.0883 | 0.0145 | 0.0185 | 0.0365 | 0.0232 | 1.83 |
| Br a | 0.8199 | 0.7495 | 0.4156 | 0.0148 | 0.0176 | 0.0397 | 0.0240 | 1.90 |
| Br a | 0.4189 | 0.2610 | 0.0790 | 0.0164 | 0.0195 | 0.0351 | 0.0237 | 1.87 |
| Br a | 0.9410 | 0.2279 | 0.4267 | 0.0177 | 0.0225 | 0.0381 | 0.0261 | 2.06 |
| Br a | 0.9052 | 0.3852 | 0.0802 | 0.0193 | 0.0219 | 0.0242 | 0.0218 | 1.72 |
| Br a | 0.4400 | 0.1145 | 0.4200 | 0.0190 | 0.0227 | 0.0239 | 0.0218 | 1.73 |
| Br a | 0.5710 | 0.7593 | 0.7559 | 0.0174 | 0.0178 | 0.0205 | 0.0186 | 1.47 |
| Br a | 0.0794 | 0.7587 | 0.7559 | 0.0169 | 0.0181 | 0.0217 | 0.0189 | 1.49 |
| Br a | 0.5509 | 0.2508 | 0.7543 | 0.0173 | 0.0189 | 0.0210 | 0.0191 | 1.51 |
| Br a | 0.0593 | 0.2495 | 0.7557 | 0.0158 | 0.0177 | 0.0209 | 0.0181 | 1.43 |
| Br a | 0.6789 | 0.4014 | 0.5704 | 0.0177 | 0.0207 | 0.0417 | 0.0267 | 2.11 |
| Br a | 0.1196 | 0.2463 | 0.9221 | 0.0142 | 0.0181 | 0.0374 | 0.0233 | 1.84 |
| Br a | 0.1944 | 0.2561 | 0.5802 | 0.0154 | 0.0168 | 0.0413 | 0.0245 | 1.93 |
| Br a | 0.5821 | 0.1022 | 0.9260 | 0.0180 | 0.0245 | 0.0351 | 0.0259 | 2.04 |
| Br a | 0.0599 | 0.7829 | 0.5690 | 0.0167 | 0.0213 | 0.0401 | 0.0260 | 2.06 |
| Br a | 0.4403 | 0.6250 | 0.9314 | 0.0198 | 0.0220 | 0.0233 | 0.0217 | 1.72 |
| Br a | 0.5578 | 0.8944 | 0.5739 | 0.0183 | 0.0205 | 0.0226 | 0.0205 | 1.62 |
| Br a | 0.9548 | 0.7432 | 0.9302 | 0.0162 | 0.0204 | 0.0342 | 0.0236 | 1.86 |
| Ba a | 0.2115 | 0.5448 | 0.1623 | 0.0151 | 0.0184 | 0.0197 | 0.0177 | 1.40 |
| Ba a | 0.8411 | 0.0467 | 0.6621 | 0.0154 | 0.0178 | 0.0196 | 0.0176 | 1.39 |
| Ba a | 0.7902 | 0.4630 | 0.8470 | 0.0154 | 0.0176 | 0.0202 | 0.0177 | 1.40 |
| Ba a | 0.3407 | 0.5483 | 0.6622 | 0.0163 | 0.0168 | 0.0191 | 0.0174 | 1.37 |
| Eu a | 0.1596 | 0.9608 | 0.3412 | 0.0167 | 0.0197 | 0.0221 | 0.0195 | 1.54 |
| Eu a | 0.6611 | 0.4608 | 0.3401 | 0.0159 | 0.0194 | 0.0216 | 0.0190 | 1.50 |
| Eu a | 0.7119 | 0.0421 | 0.1683 | 0.0163 | 0.0180 | 0.0218 | 0.0187 | 1.48 |
| Eu a | 0.2948 | 0.9654 | 0.8414 | 0.0168 | 0.0185 | 0.0210 | 0.0188 | 1.48 |

| T (K) | Mean U of Zn | Mean U of Br | Mean U of Ba | Mean U of Eu |
| --- | --- | --- | --- | --- |
| 0 | 0.0027 | 0.0028 | 0.0019 | 0.0019 |
| 100 | 0.0077 | 0.0079 | 0.0061 | 0.0066 |
| 200 | 0.0145 | 0.0151 | 0.0118 | 0.0127 |
| 300 | 0.0215 | 0.0225 | 0.0176 | 0.0190 |
| 400 | 0.0286 | 0.0299 | 0.0234 | 0.0253 |
| 600 | 0.0427 | 0.0447 | 0.0351 | 0.0378 |
| 900 | 0.0640 | 0.0670 | 0.0526 | 0.0567 |

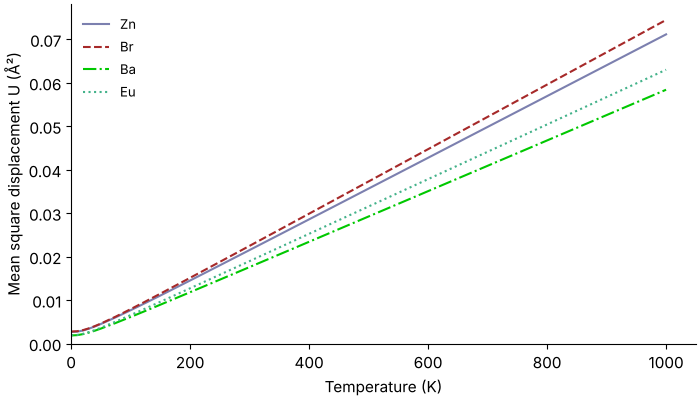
The harmonic mean square displacement along one direction in S272, averaged over directions and over each element's atoms. What remains at 0 K is zero-point motion.

#### The strongest X-ray line, worked through

For 0 2 −4, d = 2.8359 Å, so 2θ = 31.52° and sin θ/λ = 0.1763 per Å. Each element's sum is over its atoms in the calculated cell of 36, and holds their phases and thermal factors.

| Element | f (electrons) | Sum, real part | Imaginary part |
| --- | --- | --- | --- |
| Zn | 25.14 | −0.496 | 0.008 |
| Br | 28.83 | −13.198 | 0.283 |
| Ba | 46.13 | −3.623 | 0.751 |
| Eu | 53.45 | −3.453 | −0.563 |

Adding f times each sum gives |F| = 744.8 electrons. The line's strength is |F|² times the number of equivalent reflections, 2, times the Lorentz and polarisation factor (1 + cos²2θ)/(sin²θ·cos θ) = 24.3. Neutrons have the same form without the factor 1 + cos²2θ.

#### Lines

From 2θ = 3.1° to 70°, 528 distinct reflections reach 1% of the strongest for X-rays or for neutrons. These are the 150 strongest. Reflections that overlap are listed apart.

| h k l | d (Å) | 2θ (°) | Equivalents | X-ray F (electrons) | X-ray strength (strongest = 100) | Neutron F (fm) | Neutron strength (strongest = 100) |
| --- | --- | --- | --- | --- | --- | --- | --- |
| 0 0 1 | 20.9435 | 4.22 | 2 | 28.9 | 9.1 | 6.7 | 12.7 |
| 0 0 2 | 10.4717 | 8.44 | 2 | 62.2 | 10.5 | 9.6 | 6.6 |
| 1 −1 0 | 5.3281 | 16.63 | 2 | 85.3 | 5.0 | 21.0 | 8.2 |
| 0 0 4 | 5.2359 | 16.92 | 2 | 116.1 | 8.9 | 6.7 | 0.8 |
| 1 1 −1 | 4.8957 | 18.11 | 2 | 117.6 | 8.0 | 10.5 | 1.7 |
| −1 1 2 | 4.8471 | 18.29 | 2 | 170.1 | 16.3 | 8.0 | 1.0 |
| 1 −1 2 | 4.6562 | 19.05 | 2 | 389.4 | 78.9 | 45.7 | 29.8 |
| 1 1 3 | 4.6286 | 19.16 | 2 | 142.9 | 10.5 | 15.2 | 3.3 |
| 1 1 −2 | 4.3903 | 20.21 | 2 | 435.5 | 87.2 | 54.2 | 37.3 |
| −1 1 3 | 4.3407 | 20.44 | 2 | 152.3 | 10.4 | 16.6 | 3.4 |
| 1 −1 3 | 4.1375 | 21.46 | 2 | 180.5 | 13.2 | 23.0 | 6.0 |
| 1 1 4 | 4.1060 | 21.63 | 2 | 461.0 | 85.0 | 62.1 | 42.9 |
| 1 1 −3 | 3.8749 | 22.93 | 2 | 176.3 | 11.0 | 23.7 | 5.6 |
| −1 1 4 | 3.8308 | 23.20 | 2 | 453.5 | 71.0 | 66.1 | 42.5 |
| 0 2 0 | 3.7525 | 23.69 | 2 | 143.5 | 6.8 | 67.6 | 42.7 |
| 2 0 1 | 3.7391 | 23.78 | 2 | 116.4 | 4.4 | 54.0 | 27.1 |
| 2 0 0 | 3.7352 | 23.80 | 2 | 59.8 | 1.2 | 28.0 | 7.2 |
| 1 −1 4 | 3.6451 | 24.40 | 2 | 329.4 | 33.7 | 45.6 | 18.3 |
| 2 0 2 | 3.6289 | 24.51 | 2 | 63.1 | 1.2 | 31.4 | 8.6 |
| 1 1 5 | 3.6152 | 24.60 | 2 | 155.6 | 7.4 | 22.6 | 4.4 |
| 0 0 6 | 3.4906 | 25.50 | 2 | 250.5 | 17.8 | 97.2 | 76.6 |
| 0 1 −5 | 3.4244 | 26.00 | 2 | 150.4 | 6.1 | 30.8 | 7.4 |
| 1 1 −4 | 3.4123 | 26.09 | 2 | 213.9 | 12.3 | 30.9 | 7.4 |
| 2 1 1 | 3.3697 | 26.43 | 2 | 145.3 | 5.5 | 33.3 | 8.4 |
| 2 −1 0 | 3.3608 | 26.50 | 2 | 145.6 | 5.5 | 32.1 | 7.7 |
| 1 2 0 | 3.3364 | 26.70 | 2 | 152.9 | 6.0 | 33.8 | 8.5 |
| 2 1 2 | 3.3264 | 26.78 | 2 | 172.6 | 7.6 | 39.0 | 11.2 |
| −2 1 1 | 3.3124 | 26.89 | 2 | 192.6 | 9.4 | 43.6 | 13.9 |
| −1 2 2 | 3.3119 | 26.90 | 2 | 136.1 | 4.7 | 31.3 | 7.2 |
| 2 1 3 | 3.2069 | 27.80 | 2 | 219.8 | 11.4 | 49.8 | 17.0 |
| 1 2 −1 | 3.2019 | 27.84 | 2 | 169.0 | 6.7 | 39.0 | 10.4 |
| −2 1 2 | 3.1895 | 27.95 | 2 | 250.4 | 14.6 | 57.4 | 22.4 |
| −1 2 3 | 3.1691 | 28.14 | 2 | 244.0 | 13.7 | 55.3 | 20.5 |
| 1 −2 2 | 3.1136 | 28.65 | 2 | 191.5 | 8.1 | 44.3 | 12.7 |
| 1 2 4 | 3.0919 | 28.85 | 2 | 154.7 | 5.2 | 35.7 | 8.2 |
| 2 −1 3 | 3.0418 | 29.34 | 2 | 139.4 | 4.1 | 32.9 | 6.7 |
| 2 1 4 | 3.0337 | 29.42 | 2 | 153.8 | 4.9 | 36.1 | 8.0 |
| 1 2 −2 | 3.0178 | 29.58 | 2 | 202.8 | 8.5 | 47.9 | 14.0 |
| −2 1 3 | 3.0147 | 29.61 | 2 | 186.7 | 7.2 | 42.2 | 10.9 |
| −1 2 4 | 2.9810 | 29.95 | 2 | 221.7 | 9.9 | 50.9 | 15.5 |
| 2 0 5 | 2.9296 | 30.49 | 2 | 419.7 | 34.1 | 73.1 | 30.8 |
| 1 −2 3 | 2.9167 | 30.63 | 2 | 159.5 | 4.9 | 37.0 | 7.8 |
| 2 0 −4 | 2.9126 | 30.67 | 2 | 404.0 | 31.2 | 70.6 | 28.4 |
| 1 2 5 | 2.8904 | 30.91 | 2 | 195.6 | 7.2 | 47.3 | 12.6 |
| 1 −1 6 | 2.8555 | 31.30 | 2 | 194.7 | 6.9 | 33.1 | 6.0 |
| 0 2 −4 | 2.8359 | 31.52 | 2 | 744.8 | 100.0 | 135.8 | 100.0 |
| 2 1 −3 | 2.8346 | 31.54 | 2 | 150.6 | 4.1 | 36.7 | 7.3 |
| 0 2 6 | 2.7970 | 31.97 | 2 | 724.9 | 91.9 | 131.5 | 91.2 |
| 1 1 −6 | 2.6907 | 33.27 | 2 | 234.7 | 8.8 | 33.0 | 5.3 |
| 2 0 6 | 2.6806 | 33.40 | 2 | 557.3 | 49.4 | 104.8 | 53.5 |
| 2 2 1 | 2.6714 | 33.52 | 2 | 590.5 | 55.0 | 110.5 | 59.1 |
| 2 2 2 | 2.6695 | 33.54 | 2 | 573.3 | 51.8 | 109.8 | 58.2 |
| 2 0 −5 | 2.6648 | 33.60 | 2 | 594.5 | 55.5 | 112.0 | 60.4 |
| 2 −2 0 | 2.6641 | 33.61 | 2 | 487.1 | 37.2 | 88.0 | 37.3 |
| −2 2 1 | 2.6594 | 33.67 | 2 | 497.6 | 38.7 | 91.0 | 39.7 |
| 2 2 0 | 2.6308 | 34.05 | 2 | 214.2 | 7.0 | 33.1 | 5.1 |
| 2 −2 1 | 2.6265 | 34.11 | 2 | 332.4 | 16.8 | 58.5 | 16.0 |
| 2 2 3 | 2.6254 | 34.12 | 2 | 280.1 | 11.9 | 46.7 | 10.2 |
| −2 2 2 | 2.6130 | 34.29 | 2 | 330.4 | 16.4 | 61.6 | 17.6 |
| 1 1 8 | 2.5362 | 35.36 | 2 | 289.0 | 11.7 | 39.6 | 6.9 |
| 2 0 7 | 2.4516 | 36.62 | 2 | 532.9 | 36.9 | 103.6 | 44.1 |
| 2 0 −6 | 2.4373 | 36.85 | 2 | 474.1 | 28.8 | 92.1 | 34.4 |
| 1 3 2 | 2.4035 | 37.39 | 2 | 197.8 | 4.9 | 41.3 | 6.8 |
| −1 1 8 | 2.3972 | 37.49 | 2 | 306.2 | 11.6 | 39.2 | 6.1 |
| −1 3 2 | 2.3886 | 37.63 | 2 | 348.3 | 14.9 | 66.8 | 17.5 |
| 1 −3 0 | 2.3812 | 37.75 | 2 | 382.9 | 17.8 | 71.6 | 19.9 |
| 0 2 −6 | 2.3678 | 37.97 | 2 | 558.0 | 37.4 | 108.1 | 44.9 |
| 3 −1 1 | 2.3674 | 37.98 | 2 | 252.1 | 7.6 | 49.2 | 9.3 |
| 1 3 0 | 2.3633 | 38.05 | 2 | 442.7 | 23.4 | 78.7 | 23.7 |
| −3 1 1 | 2.3473 | 38.32 | 2 | 438.2 | 22.6 | 81.7 | 25.2 |
| 0 2 8 | 2.3361 | 38.51 | 2 | 513.8 | 30.7 | 99.6 | 37.2 |
| 3 1 3 | 2.3336 | 38.55 | 2 | 439.0 | 22.4 | 76.7 | 22.0 |
| 1 3 4 | 2.3224 | 38.74 | 2 | 289.8 | 9.7 | 36.5 | 4.9 |
| 1 −1 8 | 2.3048 | 39.05 | 2 | 301.2 | 10.2 | 37.9 | 5.3 |
| 3 1 −1 | 2.3039 | 39.07 | 2 | 343.6 | 13.3 | 49.3 | 8.9 |
| −1 3 4 | 2.2796 | 39.50 | 2 | 249.6 | 6.9 | 24.3 | 2.1 |
| 3 −1 3 | 2.2729 | 39.62 | 2 | 362.9 | 14.4 | 52.9 | 10.0 |
| 1 −3 2 | 2.2606 | 39.85 | 2 | 278.5 | 8.4 | 31.7 | 3.5 |
| 2 0 8 | 2.2465 | 40.11 | 2 | 234.5 | 5.8 | 44.7 | 7.0 |
| 1 1 −8 | 2.1895 | 41.20 | 2 | 310.9 | 9.7 | 42.5 | 6.0 |
| 0 0 10 | 2.0943 | 43.16 | 2 | 438.9 | 17.4 | 81.2 | 20.2 |
| 2 1 9 | 2.0665 | 43.77 | 2 | 320.2 | 9.0 | 82.5 | 20.3 |
| −2 1 8 | 2.0539 | 44.05 | 2 | 256.4 | 5.7 | 67.2 | 13.3 |
| 1 2 −7 | 2.0432 | 44.30 | 2 | 269.3 | 6.2 | 67.4 | 13.3 |
| −1 2 9 | 2.0172 | 44.90 | 2 | 183.7 | 2.8 | 50.9 | 7.4 |
| −2 1 9 | 1.9030 | 47.75 | 2 | 192.0 | 2.6 | 52.6 | 7.1 |
| 0 4 2 | 1.9023 | 47.77 | 2 | 417.9 | 12.5 | 71.5 | 13.1 |
| 1 2 −8 | 1.8927 | 48.03 | 2 | 244.4 | 4.2 | 65.3 | 10.8 |
| 0 4 0 | 1.8762 | 48.48 | 2 | 347.1 | 8.4 | 72.9 | 13.3 |
| 4 0 1 | 1.8761 | 48.48 | 2 | 397.4 | 11.0 | 67.3 | 11.3 |
| −1 2 10 | 1.8697 | 48.66 | 2 | 231.2 | 3.7 | 62.8 | 9.8 |
| 0 4 4 | 1.8671 | 48.73 | 2 | 357.4 | 8.8 | 81.4 | 16.5 |
| 4 0 3 | 1.8486 | 49.25 | 2 | 382.4 | 9.8 | 84.1 | 17.3 |
| 4 0 −1 | 1.8448 | 49.36 | 2 | 369.6 | 9.1 | 84.8 | 17.5 |
| −1 4 1 | 1.8403 | 49.49 | 2 | 218.2 | 3.2 | 59.3 | 8.5 |
| 1 4 3 | 1.8399 | 49.50 | 2 | 202.2 | 2.7 | 54.7 | 7.2 |
| 1 4 1 | 1.8367 | 49.59 | 2 | 193.0 | 2.5 | 52.7 | 6.7 |
| −1 4 3 | 1.8285 | 49.83 | 2 | 208.7 | 2.8 | 56.6 | 7.7 |
| 1 −2 9 | 1.8268 | 49.88 | 2 | 242.6 | 3.8 | 67.7 | 10.9 |
| 1 −4 0 | 1.8252 | 49.93 | 2 | 194.4 | 2.5 | 52.5 | 6.6 |
| 1 4 4 | 1.8206 | 50.06 | 2 | 248.7 | 4.0 | 68.4 | 11.1 |
| 4 −1 1 | 1.8191 | 50.10 | 2 | 204.7 | 2.7 | 56.3 | 7.5 |
| 1 2 11 | 1.8077 | 50.44 | 2 | 229.9 | 3.4 | 60.9 | 8.7 |
| 1 −4 1 | 1.7970 | 50.77 | 2 | 216.3 | 2.9 | 59.7 | 8.3 |
| 1 4 5 | 1.7886 | 51.02 | 2 | 235.4 | 3.4 | 63.6 | 9.3 |
| 4 1 4 | 1.7821 | 51.22 | 2 | 194.5 | 2.3 | 55.0 | 6.9 |
| 4 1 −1 | 1.7803 | 51.27 | 2 | 200.2 | 2.4 | 54.3 | 6.7 |
| 3 3 3 | 1.7797 | 51.29 | 2 | 138.0 | 1.2 | 53.6 | 6.6 |
| 3 3 1 | 1.7750 | 51.44 | 2 | 128.0 | 1.0 | 60.0 | 8.2 |
| 0 0 12 | 1.7453 | 52.38 | 2 | 649.3 | 24.5 | 146.2 | 47.1 |
| 1 4 −2 | 1.7351 | 52.71 | 2 | 204.3 | 2.4 | 57.5 | 7.2 |
| 3 3 −1 | 1.7217 | 53.15 | 2 | 405.3 | 9.2 | 75.6 | 12.3 |
| 0 2 −10 | 1.7122 | 53.47 | 2 | 86.4 | 0.4 | 62.9 | 8.4 |
| 3 −3 3 | 1.7011 | 53.85 | 2 | 393.9 | 8.5 | 76.9 | 12.5 |
| 0 2 12 | 1.6933 | 54.12 | 2 | 61.1 | 0.2 | 57.3 | 6.9 |
| −3 3 5 | 1.6651 | 55.11 | 2 | 374.7 | 7.3 | 84.4 | 14.5 |
| 2 −1 11 | 1.6648 | 55.12 | 2 | 217.8 | 2.5 | 59.3 | 7.1 |
| 1 −3 8 | 1.6596 | 55.31 | 2 | 358.9 | 6.6 | 67.9 | 9.3 |
| 3 3 7 | 1.6505 | 55.64 | 2 | 334.0 | 5.7 | 78.6 | 12.3 |
| 4 2 −1 | 1.6381 | 56.10 | 2 | 256.8 | 3.3 | 67.7 | 9.0 |
| 1 3 −8 | 1.6112 | 57.12 | 2 | 308.6 | 4.6 | 62.0 | 7.4 |
| 2 −2 10 | 1.6081 | 57.24 | 2 | 301.3 | 4.3 | 63.1 | 7.6 |
| 2 2 −9 | 1.6035 | 57.42 | 2 | 332.4 | 5.2 | 69.2 | 9.1 |
| 2 −4 3 | 1.5999 | 57.56 | 2 | 316.4 | 4.7 | 70.5 | 9.4 |
| 3 1 11 | 1.5952 | 57.75 | 2 | 302.9 | 4.3 | 60.2 | 6.8 |
| 2 2 12 | 1.5950 | 57.76 | 2 | 309.6 | 4.5 | 65.5 | 8.1 |
| −2 2 11 | 1.5868 | 58.08 | 2 | 365.6 | 6.2 | 79.5 | 11.8 |
| −2 4 6 | 1.5845 | 58.17 | 2 | 321.4 | 4.7 | 67.8 | 8.6 |
| 4 −2 5 | 1.5658 | 58.94 | 2 | 466.0 | 9.7 | 100.3 | 18.4 |
| 4 2 −3 | 1.5636 | 59.03 | 2 | 389.1 | 6.7 | 76.4 | 10.6 |
| 4 2 7 | 1.5627 | 59.07 | 2 | 385.9 | 6.6 | 75.8 | 10.5 |
| −3 3 7 | 1.5617 | 59.11 | 2 | 268.5 | 3.2 | 61.9 | 7.0 |
| 2 −4 4 | 1.5568 | 59.31 | 2 | 360.7 | 5.7 | 77.8 | 11.0 |
| −4 2 5 | 1.5535 | 59.45 | 2 | 445.7 | 8.7 | 91.5 | 15.1 |
| 3 3 9 | 1.5429 | 59.90 | 2 | 361.6 | 5.6 | 83.3 | 12.4 |
| −2 4 7 | 1.5395 | 60.05 | 2 | 302.6 | 3.9 | 61.2 | 6.7 |
| 4 1 −6 | 1.5248 | 60.69 | 2 | 216.7 | 2.0 | 62.5 | 6.8 |
| 3 3 −5 | 1.5216 | 60.83 | 2 | 447.9 | 8.3 | 103.1 | 18.5 |
| 2 −2 11 | 1.5139 | 61.17 | 2 | 383.8 | 6.0 | 86.4 | 12.9 |
| 2 2 −10 | 1.5095 | 61.37 | 2 | 346.9 | 4.9 | 78.1 | 10.5 |
| 2 2 13 | 1.5017 | 61.72 | 2 | 387.3 | 6.0 | 87.2 | 12.9 |
| 3 −3 7 | 1.4950 | 62.03 | 2 | 484.6 | 9.3 | 112.2 | 21.3 |
| −2 2 12 | 1.4943 | 62.06 | 2 | 355.6 | 5.0 | 80.1 | 10.9 |
| 4 2 −5 | 1.4686 | 63.27 | 2 | 319.7 | 3.9 | 69.9 | 8.0 |
| 4 2 9 | 1.4675 | 63.32 | 2 | 352.4 | 4.7 | 78.6 | 10.1 |
| 1 4 11 | 1.4531 | 64.03 | 2 | 255.2 | 2.4 | 79.2 | 10.1 |
| 2 −2 12 | 1.4278 | 65.30 | 2 | 290.9 | 3.0 | 67.9 | 7.2 |
| 4 0 11 | 1.4015 | 66.68 | 2 | 319.9 | 3.5 | 70.8 | 7.6 |
| 0 4 12 | 1.3985 | 66.84 | 2 | 386.5 | 5.1 | 87.1 | 11.5 |
| 4 0 −9 | 1.3933 | 67.13 | 2 | 370.1 | 4.6 | 83.0 | 10.4 |

### Limits

As a test, six supercells were drawn from the harmonic phonons' own distribution of displacements, with zero-point motion. This is the rms force that the harmonic constants miss in them, as a share of the whole, at the first of 100, 300 and 600 K where it passes 40%. A large share need not shift an element's mean frequency much.

| T (K) | All atoms of S272 | Zn | Br | Ba | Eu |
| --- | --- | --- | --- | --- | --- |
| 300 | 34% | 31% | 32% | 31% | 47% |
| 600 | 45% | 41% | 44% | 47% | 53% |

Texture, absorption, anomalous scattering and diffuse scattering are left out. The neutron pattern is the nuclei's alone, with no magnetic lines. Neutrons are strongly absorbed by natural Eu, and that absorption is left out. In S272 45% of the rms force at 600 K isn't harmonic, so its values at that temperature and above are rough. For Eu in S272 47% of the rms force isn't harmonic at 300 K, so that element's motion is rough from there. No separate long-range electric term is added to the phonons, so the splitting of longitudinal from transverse optical modes is missing at Γ and rough near it.
